# Simulated properties of AlAsXeO5, polymorph S7

The nominal charges in AlAsXeO5 are Al +3, As +5, Xe +2 and O -2. A structure search gave the polymorphs and their orderings their names. “The learned potential” is the interatomic potential of that search. Our DFT code, like VASP, is a plane-wave DFT code. r²SCAN+EpsX is a hybrid whose share of exact exchange is set by the crystal's calculated ε∞. These logs supplement a report on the compound, whose other calculations supply the inputs that aren't derived here.

S7, an ordered state, as relaxed in r²SCAN+rVV10 with no U, in fractional coordinates:
P-1; a 5.538, b 9.592, c 25.294, α 93.7, β 96.3, γ 90.0
Al 2i 0.871 0.789 0.741
Al 2i 0.629 0.711 0.259
Al 2i 0.062 0.855 0.125
Al 2i 0.438 0.645 0.875
As 2i 0.370 0.622 0.740
As 2i 0.130 0.878 0.260
As 2i 0.561 0.688 0.124
As 2i 0.938 0.812 0.876
Xe 2i 0.250 0.249 0.500
Xe 2i 0.692 0.066 0.385
Xe 2i 0.808 0.436 0.615
Xe 1d 0.500 0.000 0.000
Xe 1c 0.000 0.500 0.000
O 2i 0.403 0.633 0.806
O 2i 0.608 0.037 0.216
O 2i 0.097 0.867 0.194
O 2i 0.386 0.800 0.284
O 2i 0.897 0.800 0.283
O 2i 0.141 0.044 0.284
O 2i 0.114 0.700 0.716
O 2i 0.603 0.700 0.717
O 2i 0.359 0.456 0.716
O 2i 0.892 0.463 0.784
O 2i 0.594 0.699 0.190
O 2i 0.416 0.971 0.832
O 2i 0.905 0.801 0.810
O 2i 0.194 0.735 0.899
O 2i 0.705 0.734 0.899
O 2i 0.950 0.979 0.899
O 2i 0.306 0.766 0.101
O 2i 0.794 0.766 0.101
O 2i 0.550 0.521 0.101
O 2i 0.083 0.529 0.168
Al has 4 O at 1.73–1.74 Å; As has 4 O at 1.67 Å; O–O contacts of 1.21 Å.
By those neighbours, no two Al share an anion; no two As share an anion; no two Xe share an anion. All the bonds between cations and anions together form isolated groups and sheets.

A calculation below may use another cell or other axes, or relax the structure again.

## Magnetism of AlAsXeO5, polymorph S7

These runs are our DFT code's, and start from VASP's structure. Unless another functional is named they are based on r²SCAN, with a Hubbard U where the polymorph has one.

These runs look for the magnetic ground state. They fix a Hubbard U, try several fillings of the open shells, and go on to compare spin orders where there are any to compare.

Starting structure, polymorph S7, as r²SCAN+rVV10 relaxed it
atoms  volume (Å³ an atom)
64     20.826

The state that goes on, after relaxation of the cell and atoms in r²SCAN+D4, polymorph S7
state    atoms  volume (Å³ an atom)  space group  E (eV)         gap (eV)  moments (μB)
start 1  64     21.461               R-3m         -109296.34003  2.441     O |m| 0.00 to 0.57

The primitive cell to which the supercells and wavevectors below refer, and its spins, polymorph S7
a =   5.5395  -0.0001   0.0008  (Å; length 5.540)
b =  -0.0003   9.5930  -0.0011  (Å; length 9.593)
c =   2.7738  -1.6165  25.8477  (Å; length 26.046)
element  fractional position   moment (μB)
O        0.1065 0.4638 0.7854  +0.57
O        0.3916 0.0369 0.2139  +0.57
O        0.9150 0.5291 0.1672  +0.57
O        0.5829 0.9716 0.8322  +0.57

Collinear spin orders in r²SCAN, polymorph S7, with each oxygen molecule as one spin at its centre: the lowest 14 of 14, each against parallel spins in its own supercell (rows of the matrix on the primitive cell)
supercell    spins     above parallel (meV a primitive cell)  gap (eV)
100/010/001  uudd      -0.434                                 2.45
100/010/002  uuddudud  -0.434                                 2.45
100/010/001  udud      -0.434                                 2.45
101/010/002  uududdud  -0.433                                 2.46
101/010/002  uuuudddd  -0.433                                 2.46
101/010/002  uuuddddu  -0.433                                 2.46
101/010/002  uuuududd  -0.379                                 2.44
100/011/002  uuuudddd  -0.218                                 2.45
100/011/002  uududdud  -0.218                                 2.45
100/011/002  uuuddddu  -0.218                                 2.45
100/010/002  uuuddudd  -0.217                                 2.44
100/010/002  uuudddud  -0.217                                 2.44
100/010/002  uuuuuddd  -0.109                                 2.44
100/010/001  uddu      0.000                                  2.44

The order that is called the lowest from here on, polymorph S7
uudd in 100/010/001

Heisenberg fit, E = −Σ J s·s′ over pairs of unit spins within 13.61 Å, polymorph S7: 14 orders, rms energy 0.329 meV, rms miss of an order that is left out 0.000 meV
pair  distance (Å)  pairs a cell  J (meV)  error (meV)
O–O   5.54–5.54     12            -0.027   0.000
O–O   9.59–9.60     12            -0.000   0.000
O–O   9.87–9.87     2             -0.000   0.000
O–O   11.08–11.08   12            0.000    0.000
O–O   11.31–11.32   12            0.000    0.000

Our DFT code, HSE06, polymorph S7, the lowest order, run in supercell 100/010/001
Crystal: 64 atoms, lattice volume = 1373.533 Å³
Magnetization: 0.0000 μB (224.0000 up, 224.0000 down)
Absolute magnetization: 8.3101 μB (∫|ρ↑−ρ↓|, with the PAW one-centre terms)
E sigma→0 (E₀):  -109072.690293 eV

Our DFT code, HSE06, polymorph S7, a rival (udud in 100/010/001), run in supercell 100/010/001
Crystal: 64 atoms, lattice volume = 1373.533 Å³
Magnetization: 0.0000 μB (224.0000 up, 224.0000 down)
Absolute magnetization: 8.3101 μB (∫|ρ↑−ρ↓|, with the PAW one-centre terms)
E sigma→0 (E₀):  -109072.690293 eV

That rival above the lowest order, polymorph S7. It is the closest among the orders that fit one supercell with the lowest, kept their moments before the hybrid and differ from it in the fitted pairs' alignments. The hybrid's difference is rounded to a hundredth of a meV
functional  meV a primitive cell
r²SCAN      0.001
HSE06       0.000
other orders that lie below that rival in r²SCAN and weren't run in HSE06: 1, the nearest within 0.000 meV of the lowest

Classical Monte Carlo on the fitted couplings, without anisotropy, polymorph S7. The order parameter m is the root of the spins' share in their strongest wavevector, and the other columns are the largest cell's. χ is from the net moment's mean square with nothing subtracted, so in a cell with a net moment it grows with the cell
T (K)   m, 480 spins  m, 896 spins  m, 3840 spins  C (k_B a spin)  χ (μB/T a spin)  net moment / saturation  wavevector
0.0193  0.792         0.748         0.586          1.08            0.306            0.002                    0.35 0 0.75
0.0256  0.725         0.695         0.566          1.00            0.292            0.002                    0.35 0 0
0.034   0.744         0.668         0.595          1.17            0.308            0.003                    0.35 0 0.75
0.0451  0.726         0.638         0.529          0.98            0.302            0.003                    0.35 0 0.5
0.0599  0.647         0.666         0.611          1.09            0.319            0.004                    0.35 0 0.25
0.0794  0.601         0.568         0.454          1.31            0.326            0.005                    0.35 0 0.75
0.105   0.473         0.423         0.269          1.78            0.311            0.005                    0.35 0 0
0.14    0.298         0.234         0.129          1.03            0.293            0.006                    0.35 0 0
0.186   0.237         0.183         0.098          0.63            0.289            0.006                    0.35 0 0.75
0.246   0.210         0.159         0.084          0.44            0.283            0.007                    0.3 0 0

Peaks in that Monte Carlo, polymorph S7
spins  peak of m's variance (K)  maximum of smoothed C (K)  its height (k_B a spin)
480    0.02                      0.105                      1.75
896    0.03                      0.0982                     1.71
3840   0.06                      0.0982                     2.07
peak of m's variance for 8 sets of couplings drawn from the fit's errors, each cooled through half as many temperatures, 480 spins (K): 0.01, 0.03, 0.01, 0.03, 0.02, 0.03, 0.01, 0.03
their standard deviation (K): 0.01
m at the lowest temperature (0.0126 K), from the smallest cell to the largest: 0.803, 0.815, 0.625
the largest cell's strongest wavevector at the 23 temperatures below the peak: 0.35 0 0.5 at 11; 0.35 0 0 at 7; 0.35 0 0.75 at 3; 0.35 0 0.25 at 2
its highest m there: 0.678, too low to establish an order with one wavevector

The lowest order after its own relaxation in r²SCAN+D4, polymorph S7
state         atoms  volume (Å³ an atom)  space group  E (eV)         gap (eV)  moments (μB)
lowest order  64     21.461               R-3m         -109296.34047  2.467     O |m| 0.00 to 0.57



Our DFT code, the lowest of the runs with spin–orbit coupling, polymorph S7. Fully relativistic potentials give this energy a zero of its own
Magnetization: |M| = 0.0000 μB,  M = (+0.0000, +0.0000, +0.0000) μB
E sigma→0 (E₀):  -109273.630232 eV

Our DFT code, high-frequency dielectric tensor by linear response in HSE06, polymorph S7, and the hybrid's share of exact exchange
  2.143   -0.000   -0.000
 -0.000    2.156    0.000
 -0.000    0.000    2.123
3 / trace = 3 / 6.422 = 0.467
Our DFT code warned that the k-mesh looks too coarse for this response.

On the structure relaxed in r2SCAN+EpsX+D4, polymorph S7 (64 atoms, R-3m, 20.797 Å³ an atom). The gaps are between the points of a coarse k-mesh, and so are upper limits
method and order                E (eV)         gap (eV)  net moment (μB)  moments (μB)
r2SCAN+EpsX+D4, lowest order    -109261.78844  7.484     0.0              O |m| 0.00 to 0.57
r2SCAN+EpsX+D4, parallel spins  -109261.78834  7.462     8.0              O |m| 0.00 to 0.57
HSE06+D4, lowest order          -109081.20413  4.097     0.0              O |m| 0.00 to 0.53

The lowest order's own cell after that relaxation, and its moments over 0.3 μB, polymorph S7
a =   5.4982   0.0000   0.0001  (Å; length 5.498)
b =  -0.0001   9.5099   0.0002  (Å; length 9.510)
c =   2.7502  -1.5990  25.4551  (Å; length 25.653)
element  fractional position   moment (μB)
O        0.1051 0.4637 0.7875  +0.57
O        0.3928 0.0369 0.2119  +0.57
O        0.9159 0.5294 0.1660  -0.57
O        0.5822 0.9714 0.8334  -0.57
O        0.6051 0.9638 0.7875  -0.57
O        0.8929 0.5369 0.2119  -0.57
O        0.4158 0.0294 0.1660  +0.57
O        0.0822 0.4714 0.8334  +0.57

### Limits

An order is the lowest only among the collinear ones that were tried, and on the one state of the open shells that they started from. Any temperature is for classical spins with fitted couplings. For an open f shell that isn't half filled, those leave out the shell's large anisotropy, and the temperature is no prediction.

## Charges and bonding of AlAsXeO5 in polymorph S7

It is one ordered structure, in space group C2/m.

Bader's analysis divides space at the surfaces across which the electron density has no gradient, so that each nucleus has a basin. The basins were found in the density of all electrons, rebuilt from the projector-augmented waves, with the weights of Yu and Trinkle in critic2. The smooth valence density was then added up in them, since a grid can't resolve the cusps at the nuclei.

The cell has 64 atoms, and these vectors in Å, which fix the axes x, y and z and all fractional coordinates: a₁ = (5.5382, 0.0001, -0.0004); a₂ = (-0.0001, 9.5917, 0.0002); a₃ = (-2.7706, -1.6129, 25.0908). The density is that of r²SCAN+rVV10 in VASP at 600 eV, on a 3×2×1 mesh of k-points, and is tabulated on a grid of 96×160×432 points. No Hubbard U is added. The spins are in the lowest collinear order that was found for a cell of 64 atoms, with opposed sublattices.

```
       N       E                     dE             d eps       ncg     rms          rms(c)
DAV:   1     0.119319836194E+05    0.11932E+05   -0.13169E+05  8012   0.465E+03
DAV:   2     0.302073342010E+04   -0.89113E+04   -0.83446E+04  4728   0.139E+03
DAV:   3    -0.261468564827E+03   -0.32822E+04   -0.30412E+04  6744   0.470E+02
DAV:   4    -0.830411397725E+03   -0.56894E+03   -0.56090E+03  6784   0.216E+02
DAV:   5    -0.856487418482E+03   -0.26076E+02   -0.25678E+02  6392   0.551E+01
DAV:   6    -0.857612831831E+03   -0.11254E+01   -0.11191E+01  6968   0.103E+01    0.501E+01
DAV:   7    -0.703320876597E+03    0.15429E+03   -0.30551E+01  7808   0.318E+01    0.344E+01
DAV:   8    -0.689132311334E+03    0.14189E+02   -0.13218E+02  7952   0.479E+01    0.172E+01
DAV:   9    -0.689065765447E+03    0.66546E-01   -0.10681E+01  7008   0.132E+01    0.121E+01
DAV:  10    -0.689157638694E+03   -0.91873E-01   -0.14269E+00  7400   0.675E+00    0.686E+00
DAV:  11    -0.689417505194E+03   -0.25987E+00   -0.97521E-01  5968   0.403E+00    0.124E+00
DAV:  12    -0.689435761942E+03   -0.18257E-01   -0.12226E-01  6328   0.137E+00    0.711E-01
DAV:  13    -0.689437636856E+03   -0.18749E-02   -0.28039E-02  7208   0.695E-01    0.323E-01
DAV:  14    -0.689439072899E+03   -0.14360E-02   -0.78716E-03  6912   0.315E-01    0.191E-01
DAV:  15    -0.689440044072E+03   -0.97117E-03   -0.24766E-03  6384   0.209E-01    0.834E-02
DAV:  16    -0.689440068844E+03   -0.24773E-04   -0.51901E-04  6768   0.100E-01    0.536E-02
DAV:  17    -0.689440001094E+03    0.67750E-04   -0.31104E-04  5600   0.724E-02    0.223E-02
DAV:  18    -0.689439956354E+03    0.44741E-04   -0.11248E-04  4544   0.346E-02    0.187E-02
DAV:  19    -0.689439860703E+03    0.95651E-04   -0.80328E-05  4392   0.381E-02    0.119E-02
DAV:  20    -0.689439785814E+03    0.74889E-04   -0.13451E-04  4592   0.445E-02    0.115E-02
DAV:  21    -0.689439776350E+03    0.94642E-05   -0.90547E-05  4176   0.284E-02
   1 F= -.68943978E+03 E0= -.68943978E+03  d E =-.566824E-15  mag=    -0.0000
```

This is critic2's table, with the atoms in order of atomic number. Volumes are in bohr³, each of 0.14818 Å³. The last column has the valence electrons in each basin, and the columns cp, ncp and mult, which label the sites, aren't used. Nor are Pop and Lap, the sums of the whole density and its Laplacian, which the cusps spoil.

```
* Integrated atomic properties
# Integrable properties 1 to 4
# Id   cp   ncp   Name  Z   mult     Volume            Pop             Lap          electrons
  1    1    1      O    8   --   1.07942281E+02  9.40929977E+00  1.65233467E-01  7.41058375E+00
  2    2    2      O    8   --   9.57758971E+01  8.00034535E+00 -7.41115169E-02  6.02113276E+00
  3    3    3      O    8   --   1.07952559E+02  9.39549304E+00  6.10781591E-02  7.41049094E+00
  4    4    4      O    8   --   1.28156578E+02  9.36217084E+00  6.12415793E-02  7.36602688E+00
  5    5    5      O    8   --   1.28006685E+02  9.36712425E+00  1.53918995E-02  7.36618956E+00
  6    6    6      O    8   --   1.27996799E+02  9.37686531E+00 -4.96473658E-02  7.36637879E+00
  7    7    7      O    8   --   1.27763228E+02  9.38823521E+00  1.49151053E-02  7.36607952E+00
  8    8    8      O    8   --   1.27625785E+02  9.39663714E+00  1.22872542E-01  7.36626173E+00
  9    9    9      O    8   --   1.27956585E+02  9.35472997E+00 -1.73334140E-01  7.36643722E+00
  10   10   10     O    8   --   9.58580533E+01  8.04756753E+00 -6.77485055E-02  6.02198131E+00
  11   11   11     O    8   --   1.07951889E+02  9.40817592E+00  2.31938243E-01  7.41059233E+00
  12   12   12     O    8   --   9.56272362E+01  8.00308457E+00 -3.20976638E-02  6.02090226E+00
  13   13   13     O    8   --   1.07953327E+02  9.49531318E+00  1.48233202E-01  7.41049163E+00
  14   14   14     O    8   --   1.27519227E+02  9.34990195E+00  1.55320789E-02  7.36597830E+00
  15   15   15     O    8   --   1.27400926E+02  9.34464052E+00  2.03183718E-01  7.36609853E+00
  16   16   16     O    8   --   1.27544981E+02  9.34362246E+00  6.50394724E-01  7.36665442E+00
  17   17   17     O    8   --   1.27494712E+02  9.33779137E+00 -7.03432602E-02  7.36595793E+00
  18   18   18     O    8   --   1.27377641E+02  9.33932901E+00  1.75867645E-01  7.36615612E+00
  19   19   19     O    8   --   1.27533966E+02  9.35798874E+00  5.94818594E-01  7.36639606E+00
  20   20   20     O    8   --   9.57093134E+01  7.99611611E+00  4.30645599E-01  6.02161653E+00
  21   21   21     O    8   --   1.07955583E+02  9.40468947E+00  1.72875741E-01  7.41060297E+00
  22   22   22     O    8   --   9.57974953E+01  8.00143088E+00 -7.20192749E-02  6.02126132E+00
  23   23   23     O    8   --   1.07952279E+02  9.39536330E+00  6.04609720E-02  7.41053086E+00
  24   24   24     O    8   --   1.27830883E+02  9.36245187E+00  3.40796303E-04  7.36630337E+00
  25   25   25     O    8   --   1.27769160E+02  9.36788690E+00  3.02411179E-02  7.36606730E+00
  26   26   26     O    8   --   1.28065262E+02  9.37506952E+00 -3.83527117E-02  7.36638487E+00
  27   27   27     O    8   --   1.28015901E+02  9.38761031E+00  4.56764189E-02  7.36614357E+00
  28   28   28     O    8   --   1.27923263E+02  9.38639386E+00  1.26153383E-01  7.36601952E+00
  29   29   29     O    8   --   1.27876830E+02  9.35615139E+00 -1.74844843E-01  7.36666738E+00
  30   30   30     O    8   --   9.58608964E+01  8.04657376E+00 -4.30495057E-02  6.02201979E+00
  31   31   31     O    8   --   1.07951526E+02  9.41213185E+00  1.32975755E-01  7.41058605E+00
  32   32   32     O    8   --   9.56179343E+01  8.00205269E+00  5.45173322E-04  6.02092290E+00
  33   33   33     O    8   --   1.07943587E+02  9.48193447E+00  1.41610982E-01  7.41030582E+00
  34   34   34     O    8   --   1.27470811E+02  9.34792267E+00  1.10998710E-02  7.36616473E+00
  35   35   35     O    8   --   1.27409694E+02  9.34436723E+00  1.87455333E-01  7.36598435E+00
  36   36   36     O    8   --   1.27550254E+02  9.34422577E+00  6.97730108E-01  7.36651998E+00
  37   37   37     O    8   --   1.27448601E+02  9.33880660E+00 -7.07992599E-02  7.36617826E+00
  38   38   38     O    8   --   1.27397531E+02  9.33807288E+00  1.64105292E-01  7.36595638E+00
  39   39   39     O    8   --   1.27536786E+02  9.35804229E+00  5.73657240E-01  7.36638192E+00
  40   40   40     O    8   --   9.57146834E+01  7.99822690E+00  4.58154298E-01  6.02175703E+00
  41   41   41     Al   13  --   2.45473632E+01  1.04370432E+01  1.77379124E-01  4.84571218E-01
  42   42   42     Al   13  --   2.45514273E+01  1.03260344E+01 -3.05450585E-01  4.84511934E-01
  43   43   43     Al   13  --   2.45550658E+01  1.05820323E+01 -1.46680743E-01  4.84597621E-01
  44   44   44     Al   13  --   2.45557667E+01  1.05699148E+01 -3.79293298E-01  4.84531888E-01
  45   45   45     Al   13  --   2.45536099E+01  1.04368271E+01  8.59075085E-02  4.84563448E-01
  46   46   46     Al   13  --   2.45507824E+01  1.03196694E+01 -1.70409200E-01  4.84509289E-01
  47   47   47     Al   13  --   2.45546609E+01  1.05713408E+01 -1.39928464E-01  4.84589861E-01
  48   48   48     Al   13  --   2.45524468E+01  1.05998254E+01 -3.67736034E-01  4.84542345E-01
  49   49   49     As   33  --   4.96716930E+01  2.85692419E+01  1.37211234E-01  1.20014534E+01
  50   50   50     As   33  --   4.96661440E+01  2.86674891E+01 -4.25567015E-03  1.20013248E+01
  51   51   51     As   33  --   4.96632808E+01  2.94805723E+01  3.62507386E-01  1.20020677E+01
  52   52   52     As   33  --   4.96408241E+01  2.95801416E+01  2.77042747E-01  1.20017019E+01
  53   53   53     As   33  --   4.96838297E+01  2.85547415E+01  1.15568758E-01  1.20013466E+01
  54   54   54     As   33  --   4.96556690E+01  2.86719446E+01 -1.85460858E-04  1.20012294E+01
  55   55   55     As   33  --   4.96620233E+01  2.95123774E+01  3.80793221E-01  1.20020697E+01
  56   56   56     As   33  --   4.96389820E+01  2.94340914E+01  2.49011804E-01  1.20019018E+01
  57   57   57     Xe   54  --   5.16005252E+02  5.49396633E+01  4.98661229E-02  8.00025665E+00
  58   58   58     Xe   54  --   4.64923444E+02  5.19864623E+01 -1.31459801E-01  7.98353920E+00
  59   59   59     Xe   54  --   4.65043537E+02  5.23380485E+01 -2.24520328E-01  7.98345131E+00
  60   60   60     Xe   54  --   5.16062339E+02  6.31289850E+01  1.51711362E-01  8.00025758E+00
  61   61   61     Xe   54  --   4.65923189E+02  5.21194713E+01 -2.31873545E-01  7.98360377E+00
  62   62   62     Xe   54  --   4.64061409E+02  5.22320212E+01 -1.39774579E-01  7.98338629E+00
  63   63   63     Xe   54  --   4.07265809E+02  6.57059809E+01 -2.27297685E+00  7.96541410E+00
  64   64   64     Xe   54  --   4.07260077E+02  6.57169089E+01 -2.30053570E+00  7.96541522E+00
------------------------------------------------------------------------------------------------
  Sum                            8.99448525E+03  1.13860467E+03  9.12092624E-11  4.48000002E+02
```

critic2 took 29.9 s, reading the grids included, with 16 threads (AMD EPYC).

The basins hold 448.000 of the cell's 448 valence electrons, and fill 1332.85 of its 1332.85 Å³. An atom's charge is the valence count that the calculation gives it, less the electrons N in its basin. Its radius is that of a sphere of the basin's volume.

The moments are sums of VASP's spin density in soft-edged spheres round the atoms, as large as can be without overlapping (radii O 0.55 Å). They miss the spin between the spheres, so they can lie below VASP's projected moments.

| Site | Atoms | Fractional position | Valence | N | Charge (e) | Volume (Å³) | Radius (Å) | Moment in a sphere (μB) |
| --- | --- | --- | --- | --- | --- | --- | --- | --- |
| Al1 | 1 | 0.629 0.711 0.259 | 3 | 0.485 | +2.515 | 3.64 | 0.95 | 0.00 |
| Al2 | 1 | 0.868 0.790 0.740 | 3 | 0.484 | +2.515 | 3.64 | 0.95 | 0.00 |
| Al3 | 1 | 0.436 0.645 0.875 | 3 | 0.485 | +2.515 | 3.64 | 0.95 | 0.00 |
| Al4 | 1 | 0.061 0.855 0.125 | 3 | 0.484 | +2.515 | 3.64 | 0.95 | 0.00 |
| Al5 | 1 | 0.129 0.211 0.259 | 3 | 0.485 | +2.515 | 3.64 | 0.95 | 0.00 |
| Al6 | 1 | 0.368 0.290 0.740 | 3 | 0.484 | +2.515 | 3.64 | 0.95 | 0.00 |
| Al7 | 1 | 0.936 0.145 0.875 | 3 | 0.485 | +2.515 | 3.64 | 0.95 | 0.00 |
| Al8 | 1 | 0.561 0.355 0.125 | 3 | 0.484 | +2.515 | 3.64 | 0.95 | 0.00 |
| As1 | 1 | 0.129 0.878 0.260 | 15 | 12.002 | +2.998 | 7.36 | 1.21 | 0.00 |
| As2 | 1 | 0.368 0.623 0.739 | 15 | 12.001 | +2.999 | 7.36 | 1.21 | 0.00 |
| As3 | 1 | 0.936 0.812 0.876 | 15 | 12.002 | +2.998 | 7.36 | 1.21 | 0.00 |
| As4 | 1 | 0.561 0.688 0.124 | 15 | 12.002 | +2.998 | 7.36 | 1.21 | 0.00 |
| As5 | 1 | 0.629 0.378 0.260 | 15 | 12.001 | +2.999 | 7.36 | 1.21 | 0.00 |
| As6 | 1 | 0.868 0.123 0.739 | 15 | 12.001 | +2.999 | 7.36 | 1.21 | 0.00 |
| As7 | 1 | 0.436 0.312 0.876 | 15 | 12.002 | +2.998 | 7.36 | 1.21 | 0.00 |
| As8 | 1 | 0.061 0.188 0.124 | 15 | 12.002 | +2.998 | 7.36 | 1.21 | 0.00 |
| Xe1 | 1 | 0.248 0.251 0.500 | 8 | 8.000 | 0.000 | 76.46 | 2.63 | 0.00 |
| Xe2 | 1 | 0.806 0.435 0.615 | 8 | 7.984 | +0.016 | 68.89 | 2.54 | 0.00 |
| Xe3 | 1 | 0.691 0.065 0.385 | 8 | 7.984 | +0.016 | 68.91 | 2.54 | 0.00 |
| Xe4 | 1 | 0.748 0.749 0.500 | 8 | 8.000 | 0.000 | 76.47 | 2.63 | 0.00 |
| Xe5 | 1 | 0.306 0.936 0.615 | 8 | 7.984 | +0.016 | 69.04 | 2.54 | 0.00 |
| Xe6 | 1 | 0.191 0.566 0.385 | 8 | 7.983 | +0.017 | 68.77 | 2.54 | 0.00 |
| Xe7 | 1 | 0.998 0.500 0.000 | 8 | 7.965 | +0.035 | 60.35 | 2.43 | 0.00 |
| Xe8 | 1 | 0.498 0.000 0.000 | 8 | 7.965 | +0.035 | 60.35 | 2.43 | 0.00 |
| O1 | 1 | 0.095 0.867 0.194 | 6 | 7.411 | -1.411 | 16.00 | 1.56 | 0.00 |
| O2 | 1 | 0.890 0.463 0.784 | 6 | 6.021 | -0.021 | 14.19 | 1.50 | +0.58 |
| O3 | 1 | 0.402 0.634 0.806 | 6 | 7.410 | -1.410 | 16.00 | 1.56 | 0.00 |
| O4 | 1 | 0.601 0.700 0.716 | 6 | 7.366 | -1.366 | 18.99 | 1.66 | 0.00 |
| O5 | 1 | 0.112 0.700 0.716 | 6 | 7.366 | -1.366 | 18.97 | 1.65 | 0.00 |
| O6 | 1 | 0.356 0.456 0.716 | 6 | 7.366 | -1.366 | 18.97 | 1.65 | 0.00 |
| O7 | 1 | 0.896 0.800 0.283 | 6 | 7.366 | -1.366 | 18.93 | 1.65 | 0.00 |
| O8 | 1 | 0.385 0.800 0.283 | 6 | 7.366 | -1.366 | 18.91 | 1.65 | 0.00 |
| O9 | 1 | 0.141 0.045 0.283 | 6 | 7.366 | -1.366 | 18.96 | 1.65 | 0.00 |
| O10 | 1 | 0.607 0.037 0.216 | 6 | 6.022 | -0.022 | 14.20 | 1.50 | +0.58 |
| O11 | 1 | 0.903 0.801 0.809 | 6 | 7.411 | -1.411 | 16.00 | 1.56 | 0.00 |
| O12 | 1 | 0.083 0.529 0.168 | 6 | 6.021 | -0.021 | 14.17 | 1.50 | -0.58 |
| O13 | 1 | 0.594 0.699 0.190 | 6 | 7.410 | -1.410 | 16.00 | 1.56 | 0.00 |
| O14 | 1 | 0.793 0.766 0.100 | 6 | 7.366 | -1.366 | 18.90 | 1.65 | 0.00 |
| O15 | 1 | 0.305 0.766 0.101 | 6 | 7.366 | -1.366 | 18.88 | 1.65 | 0.00 |
| O16 | 1 | 0.549 0.521 0.101 | 6 | 7.367 | -1.367 | 18.90 | 1.65 | 0.00 |
| O17 | 1 | 0.703 0.735 0.899 | 6 | 7.366 | -1.366 | 18.89 | 1.65 | 0.00 |
| O18 | 1 | 0.192 0.735 0.899 | 6 | 7.366 | -1.366 | 18.88 | 1.65 | 0.00 |
| O19 | 1 | 0.948 0.979 0.899 | 6 | 7.366 | -1.366 | 18.90 | 1.65 | 0.00 |
| O20 | 1 | 0.414 0.971 0.832 | 6 | 6.022 | -0.022 | 14.18 | 1.50 | -0.58 |
| O21 | 1 | 0.596 0.367 0.194 | 6 | 7.411 | -1.411 | 16.00 | 1.56 | 0.00 |
| O22 | 1 | 0.390 0.963 0.784 | 6 | 6.021 | -0.021 | 14.20 | 1.50 | -0.58 |
| O23 | 1 | 0.901 0.134 0.806 | 6 | 7.410 | -1.410 | 16.00 | 1.56 | 0.00 |
| O24 | 1 | 0.101 0.200 0.716 | 6 | 7.366 | -1.366 | 18.94 | 1.65 | 0.00 |
| O25 | 1 | 0.612 0.200 0.716 | 6 | 7.366 | -1.366 | 18.93 | 1.65 | 0.00 |
| O26 | 1 | 0.856 0.956 0.716 | 6 | 7.366 | -1.366 | 18.98 | 1.65 | 0.00 |
| O27 | 1 | 0.396 0.300 0.283 | 6 | 7.366 | -1.366 | 18.97 | 1.65 | 0.00 |
| O28 | 1 | 0.885 0.300 0.283 | 6 | 7.366 | -1.366 | 18.96 | 1.65 | 0.00 |
| O29 | 1 | 0.640 0.545 0.283 | 6 | 7.367 | -1.367 | 18.95 | 1.65 | 0.00 |
| O30 | 1 | 0.107 0.537 0.216 | 6 | 6.022 | -0.022 | 14.21 | 1.50 | -0.58 |
| O31 | 1 | 0.403 0.301 0.809 | 6 | 7.411 | -1.411 | 16.00 | 1.56 | 0.00 |
| O32 | 1 | 0.582 0.029 0.168 | 6 | 6.021 | -0.021 | 14.17 | 1.50 | +0.58 |
| O33 | 1 | 0.094 0.199 0.190 | 6 | 7.410 | -1.410 | 16.00 | 1.56 | 0.00 |
| O34 | 1 | 0.293 0.266 0.101 | 6 | 7.366 | -1.366 | 18.89 | 1.65 | 0.00 |
| O35 | 1 | 0.805 0.266 0.101 | 6 | 7.366 | -1.366 | 18.88 | 1.65 | 0.00 |
| O36 | 1 | 0.049 0.021 0.100 | 6 | 7.367 | -1.367 | 18.90 | 1.65 | 0.00 |
| O37 | 1 | 0.203 0.235 0.899 | 6 | 7.366 | -1.366 | 18.89 | 1.65 | 0.00 |
| O38 | 1 | 0.692 0.235 0.899 | 6 | 7.366 | -1.366 | 18.88 | 1.65 | 0.00 |
| O39 | 1 | 0.448 0.479 0.899 | 6 | 7.366 | -1.366 | 18.90 | 1.65 | 0.00 |
| O40 | 1 | 0.914 0.471 0.832 | 6 | 6.022 | -0.022 | 14.18 | 1.50 | +0.58 |

For an error bar the charges were found again in r²SCAN with lighter settings: 500 eV, a 2×1×1 mesh, a grid of 80×144×360 points and no rVV10.

```
* Integrated atomic properties
# Integrable properties 1 to 4
# Id   cp   ncp   Name  Z   mult     Volume            Pop             Lap          electrons
  1    1    1      O    8   --   1.07594546E+02  9.39428826E+00  4.21487023E-01  7.40721357E+00
  2    2    2      O    8   --   9.63901655E+01  8.05647812E+00 -2.87024309E-01  6.02242028E+00
  3    3    3      O    8   --   1.07609978E+02  9.47270779E+00  1.27214757E-01  7.40768139E+00
  4    4    4      O    8   --   1.27291511E+02  9.48002914E+00  2.58290205E-01  7.36289420E+00
  5    5    5      O    8   --   1.27281897E+02  9.51982371E+00 -3.04125375E-02  7.36298009E+00
  6    6    6      O    8   --   1.27569848E+02  9.34029852E+00 -1.32718459E-01  7.36478441E+00
  7    7    7      O    8   --   1.26955720E+02  9.39048948E+00  4.81748130E-01  7.36310018E+00
  8    8    8      O    8   --   1.26966443E+02  9.42434211E+00 -1.20658219E-01  7.36314444E+00
  9    9    9      O    8   --   1.27560523E+02  9.36786783E+00 -4.77579521E-01  7.36480785E+00
  10   10   10     O    8   --   9.65312351E+01  7.97315706E+00  8.39511845E-02  6.02284894E+00
  11   11   11     O    8   --   1.07593378E+02  9.37960974E+00 -4.81926567E-01  7.40630655E+00
  12   12   12     O    8   --   9.61710491E+01  7.98829998E+00  1.03403117E+00  6.02272697E+00
  13   13   13     O    8   --   1.07593780E+02  9.35977566E+00 -9.18434950E-02  7.40669167E+00
  14   14   14     O    8   --   1.26634066E+02  9.34949371E+00  1.98367838E-01  7.36353412E+00
  15   15   15     O    8   --   1.26657138E+02  9.35278255E+00 -8.63572381E-02  7.36379979E+00
  16   16   16     O    8   --   1.27049067E+02  9.47139994E+00  1.31051288E+00  7.36560337E+00
  17   17   17     O    8   --   1.26599407E+02  9.35687275E+00  2.57410852E-03  7.36367051E+00
  18   18   18     O    8   --   1.26611118E+02  9.33323739E+00  1.12965412E-01  7.36357105E+00
  19   19   19     O    8   --   1.27039286E+02  9.41262264E+00  1.50598783E+00  7.36538049E+00
  20   20   20     O    8   --   9.63177885E+01  8.02136152E+00  2.23135961E-01  6.02310354E+00
  21   21   21     O    8   --   1.07602358E+02  9.40024839E+00  3.94528817E-01  7.40730888E+00
  22   22   22     O    8   --   9.64153007E+01  8.06147454E+00 -2.97455074E-01  6.02240333E+00
  23   23   23     O    8   --   1.07603919E+02  9.48030401E+00  1.27644516E-01  7.40769432E+00
  24   24   24     O    8   --   1.26998672E+02  9.49285998E+00  1.97900985E-02  7.36319937E+00
  25   25   25     O    8   --   1.27052351E+02  9.50328880E+00 -2.76111550E-02  7.36286255E+00
  26   26   26     O    8   --   1.27632040E+02  9.34049566E+00 -1.23839044E-01  7.36477055E+00
  27   27   27     O    8   --   1.27191673E+02  9.39033497E+00  1.58090397E-01  7.36313621E+00
  28   28   28     O    8   --   1.27237450E+02  9.42561915E+00 -1.08525149E-01  7.36287790E+00
  29   29   29     O    8   --   1.27486725E+02  9.37018950E+00 -4.59000869E-01  7.36499668E+00
  30   30   30     O    8   --   9.65377472E+01  7.97261293E+00  1.57592872E-01  6.02279058E+00
  31   31   31     O    8   --   1.07598483E+02  9.37468032E+00 -3.11410559E-01  7.40633131E+00
  32   32   32     O    8   --   9.61669183E+01  7.98605923E+00  1.07130982E+00  6.02266351E+00
  33   33   33     O    8   --   1.07593365E+02  9.35755734E+00  3.89830363E-02  7.40648224E+00
  34   34   34     O    8   --   1.26592329E+02  9.34319092E+00  1.66745489E-01  7.36369815E+00
  35   35   35     O    8   --   1.26662308E+02  9.35215319E+00 -1.11364893E-01  7.36363379E+00
  36   36   36     O    8   --   1.27052675E+02  9.48210727E+00  1.30191152E+00  7.36547258E+00
  37   37   37     O    8   --   1.26564883E+02  9.35151473E+00 -3.85159647E-02  7.36388229E+00
  38   38   38     O    8   --   1.26629072E+02  9.33680652E+00  5.78453816E-02  7.36336295E+00
  39   39   39     O    8   --   1.27040884E+02  9.41017741E+00  1.46593338E+00  7.36536439E+00
  40   40   40     O    8   --   9.63277487E+01  8.02029870E+00  2.96872100E-01  6.02310538E+00
  41   41   41     Al   13  --   2.47661325E+01  1.02127437E+01 -3.16929618E-03  4.87069892E-01
  42   42   42     Al   13  --   2.47740028E+01  1.01256779E+01  4.19588705E-01  4.87189838E-01
  43   43   43     Al   13  --   2.47802584E+01  1.13830538E+01 -2.22025375E-01  4.87046391E-01
  44   44   44     Al   13  --   2.47815228E+01  1.09085348E+01 -5.44253083E-01  4.87043206E-01
  45   45   45     Al   13  --   2.47731591E+01  1.02018762E+01 -8.47695391E-02  4.87097841E-01
  46   46   46     Al   13  --   2.47734960E+01  1.01248110E+01  2.23321148E-01  4.87184417E-01
  47   47   47     Al   13  --   2.47797874E+01  1.13362952E+01 -1.99573185E-01  4.87034711E-01
  48   48   48     Al   13  --   2.47777317E+01  1.09900046E+01 -5.37767988E-01  4.87037523E-01
  49   49   49     As   33  --   4.99029246E+01  2.85335990E+01  7.73974262E-02  1.20053198E+01
  50   50   50     As   33  --   4.98945454E+01  2.86667255E+01  3.21812282E-01  1.20046900E+01
  51   51   51     As   33  --   4.98732847E+01  2.95565024E+01 -2.74302291E-01  1.20062789E+01
  52   52   52     As   33  --   4.98409787E+01  2.89523922E+01 -2.69535041E-01  1.20054476E+01
  53   53   53     As   33  --   4.99159820E+01  2.85426932E+01  9.34524419E-02  1.20051824E+01
  54   54   54     As   33  --   4.98843231E+01  2.86746838E+01  3.26574292E-01  1.20046175E+01
  55   55   55     As   33  --   4.98727274E+01  2.96057302E+01 -2.53512358E-01  1.20062883E+01
  56   56   56     As   33  --   4.98403293E+01  2.89486525E+01 -2.40794825E-01  1.20057238E+01
  57   57   57     Xe   54  --   5.15730848E+02  5.70683337E+01  2.79287579E-01  8.00459827E+00
  58   58   58     Xe   54  --   4.66346059E+02  5.14170893E+01 -7.94182480E-01  7.98561498E+00
  59   59   59     Xe   54  --   4.66264979E+02  5.16045676E+01 -3.04719852E-01  7.98535987E+00
  60   60   60     Xe   54  --   5.15785830E+02  7.03235211E+01  7.46617381E-01  8.00458758E+00
  61   61   61     Xe   54  --   4.67372494E+02  5.18915749E+01 -3.06403842E-02  7.98571612E+00
  62   62   62     Xe   54  --   4.65198220E+02  5.14337343E+01  2.64749964E-01  7.98521491E+00
  63   63   63     Xe   54  --   4.10279076E+02  7.44626230E+01 -3.40858020E+00  7.96817468E+00
  64   64   64     Xe   54  --   4.10271718E+02  7.44807046E+01 -3.41624619E+00  7.96817456E+00
------------------------------------------------------------------------------------------------
  Sum                            8.99448525E+03  1.16434304E+03  7.63411556E-11  4.47999993E+02
```

critic2 took 21.1 s, reading the grids included, with 16 threads (AMD EPYC).

Then they were found with those settings in the hybrid HSE06.

```
       N       E                     dE             d eps       ncg     rms          rms(c)
DAV:   1    -0.460503343695E+03   -0.46050E+03   -0.14155E+01  2792   0.197E+01    0.156E+01
DAV:   2    -0.460614425759E+03   -0.11108E+00   -0.83850E-01  2544   0.317E+00    0.159E+01
DAV:   3    -0.460603759253E+03    0.10667E-01   -0.59166E-02  2960   0.842E-01    0.128E+01
DAV:   4    -0.460592922616E+03    0.10837E-01   -0.45940E-03  1696   0.252E-01    0.966E+00
DAV:   5    -0.460586599181E+03    0.63234E-02   -0.26862E-03  1312   0.194E-01    0.725E+00
DAV:   6    -0.460583187444E+03    0.34117E-02   -0.19083E-03  1216   0.164E-01    0.541E+00
DAV:   7    -0.460581336294E+03    0.18511E-02   -0.10646E-03  1104   0.162E-01    0.404E+00
DAV:   8    -0.460580311069E+03    0.10252E-02   -0.92081E-04  1072   0.136E-01    0.301E+00
DAV:   9    -0.460579749334E+03    0.56173E-03   -0.63371E-04  1056   0.131E-01    0.223E+00
DAV:  10    -0.460579422689E+03    0.32665E-03   -0.46441E-04  1056   0.965E-02    0.166E+00
DAV:  11    -0.460579229505E+03    0.19318E-03   -0.28156E-04  1056   0.882E-02    0.122E+00
DAV:  12    -0.460579105311E+03    0.12419E-03   -0.19103E-04  1056   0.612E-02    0.903E-01
DAV:  13    -0.460579020581E+03    0.84729E-04   -0.11428E-04  1056   0.553E-02    0.664E-01
DAV:  14    -0.460578958519E+03    0.62062E-04   -0.80638E-05  1056   0.392E-02
   1 F= -.46057896E+03 E0= -.46057896E+03  d E =-.576157E-13  mag=     0.0000
```

```
* Integrated atomic properties
# Integrable properties 1 to 4
# Id   cp   ncp   Name  Z   mult     Volume            Pop             Lap          electrons
  1    1    1      O    8   --   1.07775067E+02  9.40377398E+00  4.19982301E-01  7.41805819E+00
  2    2    2      O    8   --   9.67812792E+01  8.05375687E+00 -3.02666398E-01  6.02090491E+00
  3    3    3      O    8   --   1.07787770E+02  9.48210298E+00  1.04889960E-01  7.41848240E+00
  4    4    4      O    8   --   1.27519717E+02  9.48957152E+00  2.20970079E-01  7.37386075E+00
  5    5    5      O    8   --   1.27512548E+02  9.52942328E+00  1.47373251E-02  7.37401940E+00
  6    6    6      O    8   --   1.27814286E+02  9.35015643E+00 -7.13791406E-02  7.37597906E+00
  7    7    7      O    8   --   1.27187624E+02  9.40008501E+00  4.47871867E-01  7.37407202E+00
  8    8    8      O    8   --   1.27196818E+02  9.43397018E+00 -5.68986151E-02  7.37417165E+00
  9    9    9      O    8   --   1.27806075E+02  9.37770197E+00 -4.29748764E-01  7.37599164E+00
  10   10   10     O    8   --   9.69226007E+01  7.97046920E+00  4.10649171E-02  6.02133512E+00
  11   11   11     O    8   --   1.07792372E+02  9.38959488E+00 -4.36068872E-01  7.41766289E+00
  12   12   12     O    8   --   9.65080012E+01  7.98408058E+00  1.17003987E+00  6.01947575E+00
  13   13   13     O    8   --   1.07796412E+02  9.36987791E+00 -6.59414072E-02  7.41815474E+00
  14   14   14     O    8   --   1.26780749E+02  9.35855640E+00  2.02839876E-01  7.37348285E+00
  15   15   15     O    8   --   1.26818470E+02  9.36193190E+00 -7.00920115E-02  7.37383062E+00
  16   16   16     O    8   --   1.27216601E+02  9.48059147E+00  1.17510026E+00  7.37572440E+00
  17   17   17     O    8   --   1.26748195E+02  9.36591700E+00  3.68304072E-03  7.37360572E+00
  18   18   18     O    8   --   1.26773962E+02  9.34238149E+00  1.10149313E-01  7.37358847E+00
  19   19   19     O    8   --   1.27206343E+02  9.42182910E+00  1.31045138E+00  7.37548655E+00
  20   20   20     O    8   --   9.66558877E+01  8.01714177E+00  6.09791576E-01  6.01986133E+00
  21   21   21     O    8   --   1.07783788E+02  9.40972796E+00  3.92953546E-01  7.41815682E+00
  22   22   22     O    8   --   9.68070171E+01  8.05874835E+00 -3.03948590E-01  6.02088139E+00
  23   23   23     O    8   --   1.07782129E+02  9.48968955E+00  1.09588928E-01  7.41849372E+00
  24   24   24     O    8   --   1.27225265E+02  9.50239335E+00 -3.41738879E-03  7.37416088E+00
  25   25   25     O    8   --   1.27282562E+02  9.51289717E+00  1.13107991E-02  7.37390143E+00
  26   26   26     O    8   --   1.27876316E+02  9.35035474E+00 -5.78728390E-02  7.37596536E+00
  27   27   27     O    8   --   1.27424065E+02  9.39992101E+00  1.46332330E-01  7.37410361E+00
  28   28   28     O    8   --   1.27470479E+02  9.43526013E+00 -5.68828376E-02  7.37391401E+00
  29   29   29     O    8   --   1.27731957E+02  9.38001878E+00 -4.18210569E-01  7.37617924E+00
  30   30   30     O    8   --   9.69293661E+01  7.96991259E+00  9.55035610E-02  6.02126932E+00
  31   31   31     O    8   --   1.07797144E+02  9.38466349E+00 -2.74651350E-01  7.41768389E+00
  32   32   32     O    8   --   9.65038470E+01  7.98183384E+00  1.21521202E+00  6.01941040E+00
  33   33   33     O    8   --   1.07794927E+02  9.36764733E+00  5.36100051E-02  7.41793483E+00
  34   34   34     O    8   --   1.26739184E+02  9.35225820E+00  1.72655211E-01  7.37365408E+00
  35   35   35     O    8   --   1.26824599E+02  9.36130898E+00 -1.02116482E-01  7.37367402E+00
  36   36   36     O    8   --   1.27220962E+02  9.49130297E+00  1.12665886E+00  7.37560378E+00
  37   37   37     O    8   --   1.26712799E+02  9.36056326E+00 -3.66125973E-02  7.37381836E+00
  38   38   38     O    8   --   1.26793040E+02  9.34594585E+00  5.85917530E-02  7.37337969E+00
  39   39   39     O    8   --   1.27207966E+02  9.41938744E+00  1.26252566E+00  7.37547095E+00
  40   40   40     O    8   --   9.66659307E+01  8.01607412E+00  6.89516154E-01  6.01985177E+00
  41   41   41     Al   13  --   2.48634943E+01  1.02220520E+01 -2.62279000E-02  4.96275411E-01
  42   42   42     Al   13  --   2.48715037E+01  1.01349967E+01  3.92746329E-01  4.96407535E-01
  43   43   43     Al   13  --   2.48785171E+01  1.13923934E+01 -2.18409679E-01  4.96150962E-01
  44   44   44     Al   13  --   2.48802691E+01  1.09178660E+01 -5.34251252E-01  4.96153008E-01
  45   45   45     Al   13  --   2.48705487E+01  1.02111864E+01 -9.26990601E-02  4.96305941E-01
  46   46   46     Al   13  --   2.48710351E+01  1.01341294E+01  2.12666631E-01  4.96401668E-01
  47   47   47     Al   13  --   2.48780029E+01  1.13456329E+01 -1.96457278E-01  4.96139458E-01
  48   48   48     Al   13  --   2.48763502E+01  1.09993356E+01 -5.26337168E-01  4.96145365E-01
  49   49   49     As   33  --   4.87365910E+01  2.84891543E+01  8.72991747E-02  1.19591036E+01
  50   50   50     As   33  --   4.87290323E+01  2.86223688E+01  3.48090238E-01  1.19585497E+01
  51   51   51     As   33  --   4.87254627E+01  2.95125566E+01 -2.96720845E-01  1.19603646E+01
  52   52   52     As   33  --   4.86930947E+01  2.89083335E+01 -2.66066372E-01  1.19594335E+01
  53   53   53     As   33  --   4.87486454E+01  2.84982557E+01  1.04617327E-01  1.19589734E+01
  54   54   54     As   33  --   4.87196054E+01  2.86303284E+01  3.51437470E-01  1.19584775E+01
  55   55   55     As   33  --   4.87250850E+01  2.95617865E+01 -2.77326781E-01  1.19603762E+01
  56   56   56     As   33  --   4.86925716E+01  2.89045895E+01 -2.43524013E-01  1.19597052E+01
  57   57   57     Xe   54  --   5.15129311E+02  5.70692540E+01  2.82071839E-01  7.99650783E+00
  58   58   58     Xe   54  --   4.66410362E+02  5.14180609E+01 -8.52830933E-01  7.98268363E+00
  59   59   59     Xe   54  --   4.66319172E+02  5.16055445E+01 -3.56651807E-01  7.98243331E+00
  60   60   60     Xe   54  --   5.15183447E+02  7.03243828E+01  7.35253379E-01  7.99650636E+00
  61   61   61     Xe   54  --   4.67435948E+02  5.18925344E+01 -9.48318638E-02  7.98276443E+00
  62   62   62     Xe   54  --   4.65256131E+02  5.14347180E+01  2.58343230E-01  7.98231772E+00
  63   63   63     Xe   54  --   4.10412384E+02  7.44637194E+01 -3.63814266E+00  7.96827899E+00
  64   64   64     Xe   54  --   4.10404569E+02  7.44817994E+01 -3.63157073E+00  7.96828220E+00
------------------------------------------------------------------------------------------------
  Sum                            8.99448525E+03  1.16434780E+03 -1.26497923E-10  4.47999993E+02
```

The error bar is the root of the sum of the squares of the two changes in each element's mean. It covers the settings and the choice between these two functionals, and not the choice of how to divide space.

| Element | First run (e) | Lighter settings (e) | HSE06 (e) | ± |
| --- | --- | --- | --- | --- |
| Al | +2.515 | +2.513 | +2.504 | 0.010 |
| As | +2.998 | +2.995 | +3.041 | 0.046 |
| Xe | +0.017 | +0.014 | +0.018 | 0.004 |
| O | -1.106 | -1.104 | -1.112 | 0.008 |

Hirshfeld's rule divides space otherwise. It shares the density at each point among the atoms in proportion to their free, neutral densities, and usually gives smaller charges. Here it was applied to the smooth valence density of the first run.

```
* Integrated atomic properties
# Integrable properties 1 to 4
# Id   cp   ncp   Name  Z   mult     Volume            Pop             Lap          electrons
  1    1    1      O    8   --   6.15166909E+01  8.32491816E+00 -2.47298485E+00  6.33706446E+00
  2    2    2      O    8   --   8.27322589E+01  7.90194057E+00 -4.87254504E-01  5.92287848E+00
  3    3    3      O    8   --   6.15169121E+01  8.31121385E+00 -2.47153518E+00  6.33704851E+00
  4    4    4      O    8   --   7.34492053E+01  8.30753308E+00 -2.35357145E+00  6.32307772E+00
  5    5    5      O    8   --   7.34052291E+01  8.31247068E+00 -2.35444220E+00  6.32317006E+00
  6    6    6      O    8   --   7.33764203E+01  8.32158364E+00 -2.35460576E+00  6.32307928E+00
  7    7    7      O    8   --   7.32690070E+01  8.33360440E+00 -2.35679416E+00  6.32312456E+00
  8    8    8      O    8   --   7.32219374E+01  8.34201489E+00 -2.35836271E+00  6.32325370E+00
  9    9    9      O    8   --   7.33380430E+01  8.29940128E+00 -2.35407903E+00  6.32307931E+00
  10   10   10     O    8   --   8.27779589E+01  7.94840560E+00 -4.91948139E-01  5.92297094E+00
  11   11   11     O    8   --   6.15192534E+01  8.32378945E+00 -2.46982365E+00  6.33709844E+00
  12   12   12     O    8   --   8.26434211E+01  7.90494718E+00 -4.82640722E-01  5.92291249E+00
  13   13   13     O    8   --   6.15192600E+01  8.41103142E+00 -2.47835883E+00  6.33708694E+00
  14   14   14     O    8   --   7.29213843E+01  8.29514745E+00 -2.35034326E+00  6.32292561E+00
  15   15   15     O    8   --   7.28788926E+01  8.28995661E+00 -2.35090373E+00  6.32305224E+00
  16   16   16     O    8   --   7.29022735E+01  8.28787837E+00 -2.35037720E+00  6.32290034E+00
  17   17   17     O    8   --   7.28951407E+01  8.28308189E+00 -2.35119661E+00  6.32294000E+00
  18   18   18     O    8   --   7.28580277E+01  8.28458909E+00 -2.35143300E+00  6.32305316E+00
  19   19   19     O    8   --   7.28944543E+01  8.30250467E+00 -2.35229408E+00  6.32289730E+00
  20   20   20     O    8   --   8.26947694E+01  7.89733280E+00 -4.86756209E-01  5.92298186E+00
  21   21   21     O    8   --   6.15202031E+01  8.32033080E+00 -2.47268911E+00  6.33709395E+00
  22   22   22     O    8   --   8.27473673E+01  7.90289202E+00 -4.87459626E-01  5.92287395E+00
  23   23   23     O    8   --   6.15161535E+01  8.31104863E+00 -2.47146328E+00  6.33705170E+00
  24   24   24     O    8   --   7.32913486E+01  8.30768441E+00 -2.35407347E+00  6.32321029E+00
  25   25   25     O    8   --   7.33194124E+01  8.31330082E+00 -2.35421465E+00  6.32312893E+00
  26   26   26     O    8   --   7.34010806E+01  8.31977362E+00 -2.35444404E+00  6.32306819E+00
  27   27   27     O    8   --   7.33636635E+01  8.33291700E+00 -2.35688818E+00  6.32312614E+00
  28   28   28     O    8   --   7.33634466E+01  8.33186545E+00 -2.35702163E+00  6.32312718E+00
  29   29   29     O    8   --   7.32909835E+01  8.30066535E+00 -2.35451624E+00  6.32314867E+00
  30   30   30     O    8   --   8.27837117E+01  7.94738032E+00 -4.91696541E-01  5.92297844E+00
  31   31   31     O    8   --   6.15189408E+01  8.32774979E+00 -2.47004437E+00  6.33709348E+00
  32   32   32     O    8   --   8.26372923E+01  7.90387822E+00 -4.82459653E-01  5.92289705E+00
  33   33   33     O    8   --   6.15196959E+01  8.39780377E+00 -2.47735549E+00  6.33705367E+00
  34   34   34     O    8   --   7.28920163E+01  8.29307508E+00 -2.35104627E+00  6.32300280E+00
  35   35   35     O    8   --   7.28967510E+01  8.28974588E+00 -2.35117883E+00  6.32300443E+00
  36   36   36     O    8   --   7.29139182E+01  8.28859180E+00 -2.35067328E+00  6.32287555E+00
  37   37   37     O    8   --   7.28598582E+01  8.28397524E+00 -2.35152300E+00  6.32302401E+00
  38   38   38     O    8   --   7.28818813E+01  8.28344137E+00 -2.35089834E+00  6.32297486E+00
  39   39   39     O    8   --   7.28968842E+01  8.30256321E+00 -2.35220707E+00  6.32288776E+00
  40   40   40     O    8   --   8.26977981E+01  7.89929959E+00 -4.86971760E-01  5.92297939E+00
  41   41   41     Al   13  --   1.68934165E+02  1.25373807E+01  5.39432834E+00  2.63685738E+00
  42   42   42     Al   13  --   1.69309767E+02  1.24262507E+01  5.38794502E+00  2.63665745E+00
  43   43   43     Al   13  --   1.66547571E+02  1.26814322E+01  5.38611091E+00  2.63587266E+00
  44   44   44     Al   13  --   1.66540544E+02  1.26693995E+01  5.38683046E+00  2.63588135E+00
  45   45   45     Al   13  --   1.69193075E+02  1.25369507E+01  5.39272753E+00  2.63661112E+00
  46   46   46     Al   13  --   1.69030171E+02  1.24200085E+01  5.38807708E+00  2.63677267E+00
  47   47   47     Al   13  --   1.66543209E+02  1.26707514E+01  5.38604129E+00  2.63587859E+00
  48   48   48     Al   13  --   1.66537571E+02  1.26993842E+01  5.38716419E+00  2.63598503E+00
  49   49   49     As   33  --   1.54329901E+02  3.08609271E+01  4.71118726E+00  1.41940646E+01
  50   50   50     As   33  --   1.54575421E+02  3.09593146E+01  4.70789995E+00  1.41940853E+01
  51   51   51     As   33  --   1.52204521E+02  3.17714596E+01  4.69121420E+00  1.41938831E+01
  52   52   52     As   33  --   1.52194116E+02  3.18714780E+01  4.69394133E+00  1.41939668E+01
  53   53   53     As   33  --   1.54529847E+02  3.08464413E+01  4.71035013E+00  1.41939785E+01
  54   54   54     As   33  --   1.54393043E+02  3.09639096E+01  4.70785514E+00  1.41941224E+01
  55   55   55     As   33  --   1.52198006E+02  3.18032625E+01  4.69103426E+00  1.41938829E+01
  56   56   56     As   33  --   1.52164793E+02  3.17252655E+01  4.69546850E+00  1.41940134E+01
  57   57   57     Xe   54  --   5.11508747E+02  5.49364327E+01 -8.67634260E-03  7.99704163E+00
  58   58   58     Xe   54  --   4.40991603E+02  5.19433986E+01 -6.99095145E-02  7.94129183E+00
  59   59   59     Xe   54  --   4.41150598E+02  5.22948837E+01 -6.97787254E-02  7.94111022E+00
  60   60   60     Xe   54  --   5.11566899E+02  6.31257578E+01 -8.70150143E-03  7.99704595E+00
  61   61   61     Xe   54  --   4.41979558E+02  5.20764700E+01 -6.99204002E-02  7.94141363E+00
  62   62   62     Xe   54  --   4.40171968E+02  5.21888012E+01 -6.96208705E-02  7.94099522E+00
  63   63   63     Xe   54  --   3.64627364E+02  6.56215340E+01 -1.31473345E-01  7.88270567E+00
  64   64   64     Xe   54  --   3.64619849E+02  6.56324439E+01 -1.31564797E-01  7.88268895E+00
------------------------------------------------------------------------------------------------
  Sum                            8.99448525E+03  1.13860467E+03 -1.24827138E-09  4.48000002E+02
```

critic2 took 32.9 s, reading the grids included, with 16 threads (AMD EPYC).

| Element | Valence | Mean N | Hirshfeld charge (e) | Bader charge (e) |
| --- | --- | --- | --- | --- |
| Al | 3 | 2.636 | +0.364 | +2.515 |
| As | 15 | 14.194 | +0.806 | +2.998 |
| Xe | 8 | 7.941 | +0.059 | +0.017 |
| O | 6 | 6.246 | -0.246 | -1.106 |

The nominal charges are oxidation states that were assumed with the composition, and not calculated, so they need not be this structure's. Against them the mean Bader charges are Al +2.52 for +3 (84%), As +3.00 for +5 (60%), Xe +0.02 for +2 (1%) and O -1.11 for -2 (55%).

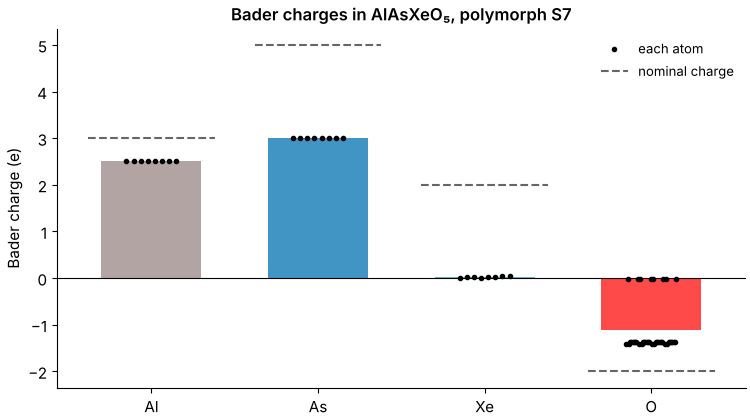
The Bader charge of each atom (dots) and each element's mean (bars), with the assumed nominal charges (dashed).

Neighbours are pairs with no third atom in the sphere that they span, and within 1.2 times either atom's nearest distance, with each distance scaled by the two covalent radii. A contact with under a fifth of the density of the densest one between the same elements is left out, as is one whose line dips twice. Along each pair's straight line the density of all electrons was interpolated, and its least value found. That lies close to the bond critical point of an unbent bond. It is low where closed shells touch, and higher where electrons are shared. Its place divides the distance into two radii.

| Pair | Distance (Å) | In the cell | Least density (e/Å³) | First radius (Å) | Second radius (Å) |
| --- | --- | --- | --- | --- | --- |
| O2–O40 | 1.210 | 1 | 3.720 | 0.60 | 0.60 |
| O10–O32 | 1.210 | 1 | 3.721 | 0.60 | 0.60 |
| O12–O30 | 1.210 | 1 | 3.721 | 0.60 | 0.60 |
| O20–O22 | 1.210 | 1 | 3.721 | 0.60 | 0.60 |
| As1–O8 | 1.666 | 1 | 1.431 | 0.80 | 0.87 |
| As1–O7 | 1.666 | 1 | 1.431 | 0.80 | 0.87 |
| As2–O5 | 1.666 | 1 | 1.431 | 0.80 | 0.87 |
| As3–O18 | 1.666 | 1 | 1.431 | 0.80 | 0.87 |
| As5–O27 | 1.666 | 1 | 1.431 | 0.80 | 0.87 |
| As5–O28 | 1.666 | 1 | 1.431 | 0.80 | 0.87 |
| As5–O29 | 1.666 | 1 | 1.431 | 0.80 | 0.87 |
| As6–O25 | 1.666 | 1 | 1.431 | 0.80 | 0.87 |
| As6–O24 | 1.666 | 1 | 1.431 | 0.80 | 0.87 |
| As7–O37 | 1.666 | 1 | 1.431 | 0.80 | 0.87 |
| As1–O9 | 1.667 | 1 | 1.431 | 0.80 | 0.87 |
| As2–O6 | 1.667 | 1 | 1.431 | 0.80 | 0.87 |
| As2–O4 | 1.667 | 1 | 1.431 | 0.80 | 0.87 |
| As3–O19 | 1.667 | 1 | 1.431 | 0.80 | 0.87 |
| As3–O17 | 1.667 | 1 | 1.431 | 0.80 | 0.87 |
| As4–O16 | 1.667 | 1 | 1.431 | 0.80 | 0.87 |
| As4–O15 | 1.667 | 1 | 1.431 | 0.80 | 0.87 |
| As4–O14 | 1.667 | 1 | 1.431 | 0.80 | 0.87 |
| As6–O26 | 1.667 | 1 | 1.431 | 0.80 | 0.87 |
| As7–O39 | 1.667 | 1 | 1.431 | 0.80 | 0.87 |
| As7–O38 | 1.667 | 1 | 1.431 | 0.80 | 0.87 |
| As8–O36 | 1.667 | 1 | 1.431 | 0.80 | 0.87 |
| As8–O34 | 1.667 | 1 | 1.431 | 0.80 | 0.87 |
| As8–O35 | 1.667 | 1 | 1.431 | 0.80 | 0.87 |
| As1–O1 | 1.671 | 1 | 1.391 | 0.80 | 0.87 |
| As2–O3 | 1.671 | 1 | 1.391 | 0.80 | 0.87 |
| As3–O11 | 1.671 | 1 | 1.392 | 0.80 | 0.87 |
| As4–O13 | 1.671 | 1 | 1.392 | 0.80 | 0.87 |
| As5–O21 | 1.671 | 1 | 1.391 | 0.80 | 0.87 |
| As6–O23 | 1.671 | 1 | 1.391 | 0.80 | 0.87 |
| As7–O31 | 1.671 | 1 | 1.392 | 0.80 | 0.87 |
| As8–O33 | 1.671 | 1 | 1.391 | 0.80 | 0.87 |
| Al3–O3 | 1.734 | 1 | 0.646 | 0.75 | 0.99 |
| Al4–O1 | 1.734 | 1 | 0.646 | 0.75 | 0.99 |
| Al7–O23 | 1.734 | 1 | 0.646 | 0.75 | 0.99 |
| Al8–O21 | 1.734 | 1 | 0.646 | 0.75 | 0.99 |
| Al1–O13 | 1.735 | 1 | 0.646 | 0.75 | 0.99 |
| Al2–O11 | 1.735 | 1 | 0.646 | 0.75 | 0.99 |
| Al5–O33 | 1.735 | 1 | 0.645 | 0.75 | 0.99 |
| Al6–O31 | 1.735 | 1 | 0.646 | 0.75 | 0.99 |
| Al1–O8 | 1.741 | 1 | 0.666 | 0.75 | 0.99 |
| Al1–O29 | 1.742 | 1 | 0.666 | 0.75 | 0.99 |
| Al1–O7 | 1.742 | 1 | 0.666 | 0.75 | 0.99 |
| Al2–O26 | 1.742 | 1 | 0.666 | 0.75 | 0.99 |
| Al2–O5 | 1.742 | 1 | 0.666 | 0.75 | 0.99 |
| Al2–O4 | 1.742 | 1 | 0.665 | 0.75 | 0.99 |
| Al3–O18 | 1.742 | 1 | 0.665 | 0.75 | 0.99 |
| Al3–O17 | 1.742 | 1 | 0.665 | 0.75 | 0.99 |
| Al3–O39 | 1.742 | 1 | 0.665 | 0.75 | 0.99 |
| Al4–O36 | 1.742 | 1 | 0.665 | 0.75 | 0.99 |
| Al4–O15 | 1.742 | 1 | 0.665 | 0.75 | 0.99 |
| Al4–O14 | 1.742 | 1 | 0.665 | 0.75 | 0.99 |
| Al5–O28 | 1.742 | 1 | 0.666 | 0.75 | 0.99 |
| Al5–O9 | 1.742 | 1 | 0.666 | 0.75 | 0.99 |
| Al5–O27 | 1.742 | 1 | 0.666 | 0.75 | 0.99 |
| Al6–O25 | 1.742 | 1 | 0.666 | 0.75 | 0.99 |
| Al6–O24 | 1.742 | 1 | 0.666 | 0.75 | 0.99 |
| Al6–O6 | 1.742 | 1 | 0.666 | 0.75 | 0.99 |
| Al7–O19 | 1.742 | 1 | 0.665 | 0.75 | 0.99 |
| Al7–O38 | 1.742 | 1 | 0.665 | 0.75 | 0.99 |
| Al7–O37 | 1.742 | 1 | 0.665 | 0.75 | 0.99 |
| Al8–O16 | 1.742 | 1 | 0.665 | 0.75 | 0.99 |
| Al8–O34 | 1.742 | 1 | 0.665 | 0.75 | 0.99 |
| Al8–O35 | 1.742 | 1 | 0.665 | 0.75 | 0.99 |
| Xe8–O38 | 3.744 | 1 | 0.030 | 2.10 | 1.65 |
| Xe7–O18 | 3.745 | 1 | 0.030 | 2.10 | 1.65 |
| Xe7–O39 | 3.746 | 1 | 0.030 | 2.10 | 1.65 |
| Xe7–O17 | 3.746 | 1 | 0.030 | 2.10 | 1.65 |
| Xe7–O35 | 3.746 | 1 | 0.030 | 2.10 | 1.65 |
| Xe8–O15 | 3.746 | 1 | 0.030 | 2.10 | 1.65 |
| Xe8–O19 | 3.746 | 1 | 0.030 | 2.10 | 1.65 |
| Xe8–O14 | 3.746 | 1 | 0.030 | 2.10 | 1.65 |
| Xe7–O39 | 3.747 | 1 | 0.030 | 2.10 | 1.65 |
| Xe8–O37 | 3.747 | 1 | 0.030 | 2.10 | 1.65 |
| Xe7–O34 | 3.748 | 1 | 0.030 | 2.10 | 1.65 |
| Xe8–O17 | 3.748 | 1 | 0.030 | 2.10 | 1.65 |
| Xe8–O19 | 3.748 | 1 | 0.030 | 2.10 | 1.65 |
| Xe7–O37 | 3.749 | 1 | 0.030 | 2.10 | 1.65 |
| Xe8–O36 | 3.749 | 1 | 0.030 | 2.10 | 1.65 |
| Xe7–O38 | 3.750 | 1 | 0.030 | 2.10 | 1.65 |
| Xe7–O16 | 3.750 | 2 | 0.030 | 2.10 | 1.65 |
| Xe8–O36 | 3.751 | 1 | 0.030 | 2.10 | 1.65 |
| Xe7–O14 | 3.752 | 1 | 0.030 | 2.10 | 1.65 |
| Xe8–O18 | 3.752 | 1 | 0.030 | 2.10 | 1.65 |
| Xe8–O34 | 3.754 | 1 | 0.030 | 2.10 | 1.65 |
| Xe3–O7 | 3.756 | 1 | 0.029 | 2.10 | 1.65 |
| Xe6–O7 | 3.756 | 1 | 0.029 | 2.10 | 1.65 |
| Xe7–O15 | 3.756 | 1 | 0.029 | 2.10 | 1.65 |
| Xe8–O35 | 3.756 | 1 | 0.030 | 2.10 | 1.65 |
| Xe3–O8 | 3.757 | 1 | 0.029 | 2.10 | 1.65 |
| Xe6–O29 | 3.757 | 1 | 0.029 | 2.10 | 1.65 |
| Xe6–O28 | 3.757 | 1 | 0.029 | 2.10 | 1.65 |
| Xe3–O9 | 3.759 | 1 | 0.029 | 2.11 | 1.65 |
| Xe6–O27 | 3.759 | 1 | 0.029 | 2.11 | 1.65 |
| Xe6–O8 | 3.760 | 1 | 0.029 | 2.11 | 1.65 |
| Xe6–O29 | 3.760 | 1 | 0.029 | 2.11 | 1.65 |
| Xe2–O25 | 3.761 | 1 | 0.029 | 2.11 | 1.65 |
| Xe2–O6 | 3.762 | 1 | 0.029 | 2.11 | 1.66 |
| Xe3–O9 | 3.762 | 1 | 0.029 | 2.11 | 1.66 |
| Xe2–O24 | 3.763 | 1 | 0.029 | 2.11 | 1.66 |
| Xe5–O25 | 3.763 | 1 | 0.029 | 2.11 | 1.66 |
| Xe5–O24 | 3.764 | 1 | 0.029 | 2.11 | 1.66 |
| Xe3–O27 | 3.765 | 1 | 0.029 | 2.11 | 1.66 |
| Xe5–O26 | 3.765 | 1 | 0.029 | 2.11 | 1.66 |
| Xe2–O6 | 3.766 | 1 | 0.029 | 2.11 | 1.66 |
| Xe2–O4 | 3.767 | 1 | 0.029 | 2.11 | 1.66 |
| Xe3–O28 | 3.767 | 1 | 0.029 | 2.11 | 1.66 |
| Xe2–O5 | 3.768 | 1 | 0.029 | 2.11 | 1.66 |
| Xe5–O26 | 3.768 | 1 | 0.029 | 2.11 | 1.66 |
| Xe5–O4 | 3.770 | 1 | 0.029 | 2.11 | 1.66 |
| Xe5–O5 | 3.772 | 1 | 0.029 | 2.11 | 1.66 |
| Xe7–O12 | 4.212 | 1 | 0.010 | 2.44 | 1.77 |
| Xe8–O32 | 4.213 | 1 | 0.010 | 2.44 | 1.77 |
| Xe7–O40 | 4.215 | 1 | 0.009 | 2.44 | 1.77 |
| Xe8–O20 | 4.215 | 1 | 0.009 | 2.44 | 1.77 |
| Xe1–Xe2 | 4.300 | 1 | 0.026 | 2.15 | 2.15 |
| Xe1–Xe2 | 4.301 | 1 | 0.026 | 2.15 | 2.15 |
| Xe4–Xe6 | 4.302 | 1 | 0.026 | 2.15 | 2.15 |
| Xe4–Xe5 | 4.303 | 1 | 0.026 | 2.15 | 2.15 |
| Xe4–Xe6 | 4.303 | 1 | 0.026 | 2.15 | 2.15 |
| Xe1–Xe3 | 4.305 | 1 | 0.026 | 2.15 | 2.15 |
| Xe4–Xe5 | 4.305 | 1 | 0.026 | 2.15 | 2.15 |
| Xe1–Xe3 | 4.306 | 1 | 0.026 | 2.15 | 2.15 |
| Xe1–Xe6 | 4.309 | 1 | 0.026 | 2.15 | 2.15 |
| Xe2–Xe4 | 4.310 | 1 | 0.026 | 2.15 | 2.15 |
| Xe1–Xe5 | 4.316 | 1 | 0.026 | 2.16 | 2.16 |
| Xe3–Xe4 | 4.316 | 1 | 0.026 | 2.16 | 2.16 |

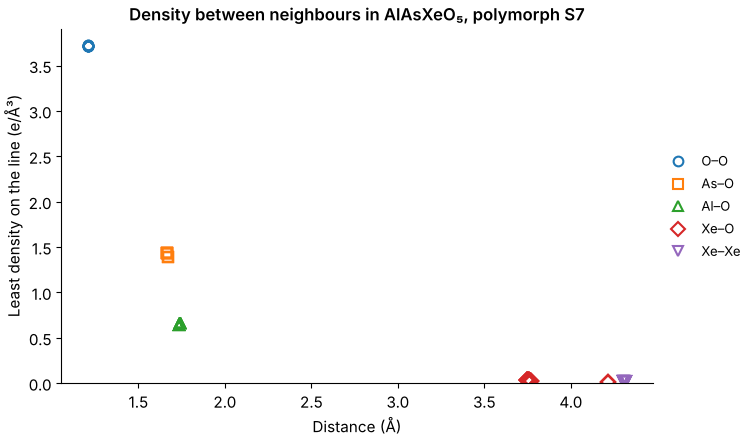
The least electron density on the straight line between each pair of neighbours, against their distance.

This is the density in e/Å³ along the densest contact of each pair of elements, against the share of the way from the first atom to the second.

| Share | O–O, 1.21 Å | As–O, 1.67 Å | Al–O, 1.74 Å | Xe–O, 3.74 Å | Xe–Xe, 4.30 Å |
| --- | --- | --- | --- | --- | --- |
| 0.15 | 15.3 | 74.9 | 27.5 | 6.66 | 3.41 |
| 0.20 | 7.18 | 35.9 | 11.9 | 1.85 | 1.2 |
| 0.25 | 5.58 | 14.8 | 4.85 | 0.936 | 0.609 |
| 0.30 | 4.91 | 6.17 | 2.05 | 0.522 | 0.298 |
| 0.35 | 4.4 | 2.93 | 1.02 | 0.279 | 0.141 |
| 0.40 | 4.03 | 1.8 | 0.7 | 0.145 | 0.0664 |
| 0.45 | 3.8 | 1.46 | 0.682 | 0.075 | 0.0349 |
| 0.50 | 3.72 | 1.45 | 0.818 | 0.0419 | 0.0264 |
| 0.55 | 3.79 | 1.63 | 1.08 | 0.0305 | 0.0349 |
| 0.60 | 4.02 | 1.97 | 1.49 | 0.0362 | 0.0665 |
| 0.65 | 4.4 | 2.46 | 2.08 | 0.066 | 0.141 |
| 0.70 | 4.91 | 3.17 | 2.93 | 0.149 | 0.299 |
| 0.75 | 5.59 | 4.12 | 4.1 | 0.357 | 0.609 |
| 0.80 | 7.19 | 5.29 | 5.55 | 0.905 | 1.2 |
| 0.85 | 15.2 | 7.22 | 7.5 | 2.3 | 3.41 |

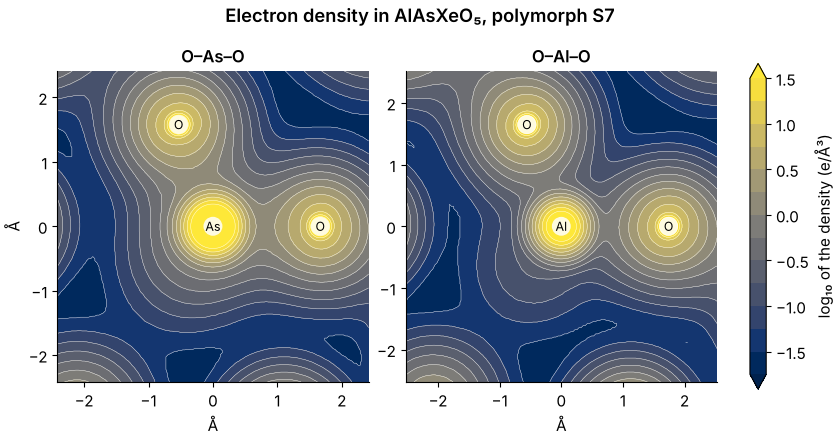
The density of all electrons in planes through O–As–O and O–Al–O, with contours a quarter of a decade apart. Atoms within 0.35 Å of a plane are labelled.

The electron localisation function, ELF, is near 1 where electrons pair, 0.5 in a uniform gas, and near 0 between closed shells. It was found from the smooth valence orbitals, as the mean of the two spins', on a grid of 36×60×160 points, so it is only qualitative near a nucleus, and means nothing inside the cores. These are its values along the same lines.

| Share | O–O | As–O | Al–O | Xe–O | Xe–Xe |
| --- | --- | --- | --- | --- | --- |
| 0.25 | 0.48 | 0.42 | 0.18 | 0.90 | 0.89 |
| 0.30 | 0.59 | 0.52 | 0.37 | 0.88 | 0.84 |
| 0.35 | 0.69 | 0.63 | 0.55 | 0.84 | 0.73 |
| 0.40 | 0.76 | 0.71 | 0.68 | 0.73 | 0.39 |
| 0.45 | 0.81 | 0.75 | 0.76 | 0.42 | 0.06 |
| 0.50 | 0.82 | 0.77 | 0.81 | 0.07 | 0.02 |
| 0.55 | 0.80 | 0.78 | 0.84 | 0.01 | 0.06 |
| 0.60 | 0.76 | 0.80 | 0.86 | 0.02 | 0.39 |
| 0.65 | 0.69 | 0.79 | 0.86 | 0.18 | 0.73 |
| 0.70 | 0.59 | 0.76 | 0.84 | 0.56 | 0.84 |
| 0.75 | 0.47 | 0.68 | 0.80 | 0.76 | 0.89 |

| Pair | Mean ELF where the density is least |
| --- | --- |
| O–O | 0.82 |
| As–O | 0.75 |
| Al–O | 0.72 |
| Xe–O | 0.01 |
| Xe–Xe | 0.02 |

Only the outer shell of Al counts in this ELF, which raises it beside that element even where a bond is ionic. A high value there doesn't show covalent bonding.

Its maxima above 0.6 that lie over 0.45 Å from every nucleus mark bonding pairs, lone pairs, or the closed outer shell of an anion or a cation. One this close to a heavy atom can lie inside its core. In a void with almost no density the function is unreliable. Those over 0.5 Å beyond the nearest atom's covalent radius aren't listed. This is the highest beside each site.

| Nearest site | ELF | Fractional position | Distance (Å) | Next nearest | Its distance (Å) |
| --- | --- | --- | --- | --- | --- |
| Xe7 | 0.90 | 0.028 0.500 0.038 | 0.95 | O34 | 3.11 |
| Xe8 | 0.90 | 0.528 0.000 0.038 | 0.95 | O14 | 3.11 |
| Xe5 | 0.90 | 0.361 0.917 0.650 | 0.94 | O4 | 2.97 |
| Xe2 | 0.90 | 0.861 0.417 0.650 | 0.94 | O24 | 2.97 |
| Xe3 | 0.90 | 0.722 0.083 0.350 | 0.94 | O28 | 2.96 |
| Xe6 | 0.90 | 0.222 0.583 0.350 | 0.94 | O8 | 2.96 |
| Xe4 | 0.90 | 0.778 0.750 0.538 | 0.95 | Xe2 | 3.70 |
| Xe1 | 0.90 | 0.278 0.250 0.538 | 0.96 | Xe5 | 3.69 |
| O40 | 0.90 | 0.000 0.450 0.844 | 0.58 | O2 | 1.59 |
| O20 | 0.90 | 0.500 0.950 0.844 | 0.58 | O22 | 1.59 |
| O2 | 0.90 | 0.917 0.417 0.769 | 0.59 | O40 | 1.65 |
| O22 | 0.90 | 0.417 0.917 0.769 | 0.59 | O20 | 1.65 |
| O32 | 0.90 | 0.528 0.983 0.156 | 0.58 | O10 | 1.58 |
| O12 | 0.90 | 0.028 0.483 0.156 | 0.58 | O30 | 1.58 |
| O10 | 0.90 | 0.694 0.050 0.231 | 0.60 | O32 | 1.66 |
| O30 | 0.90 | 0.194 0.550 0.231 | 0.60 | O12 | 1.66 |
| O8 | 0.88 | 0.389 0.800 0.306 | 0.58 | As1 | 1.93 |
| O7 | 0.88 | 0.917 0.800 0.306 | 0.58 | As1 | 1.92 |
| O27 | 0.88 | 0.417 0.300 0.306 | 0.58 | As5 | 1.92 |
| O28 | 0.88 | 0.889 0.300 0.306 | 0.58 | As5 | 1.93 |
| O5 | 0.88 | 0.111 0.700 0.694 | 0.57 | As2 | 1.91 |
| O25 | 0.88 | 0.611 0.200 0.694 | 0.57 | As6 | 1.91 |
| O29 | 0.88 | 0.667 0.550 0.306 | 0.58 | As5 | 1.96 |
| O24 | 0.88 | 0.083 0.183 0.694 | 0.58 | As6 | 1.87 |
| O4 | 0.88 | 0.583 0.683 0.694 | 0.58 | As2 | 1.87 |
| O9 | 0.88 | 0.139 0.050 0.306 | 0.58 | As1 | 1.96 |
| O35 | 0.88 | 0.806 0.267 0.075 | 0.65 | As8 | 1.95 |
| O36 | 0.88 | 0.028 0.017 0.075 | 0.64 | As8 | 1.99 |
| O15 | 0.88 | 0.306 0.767 0.075 | 0.65 | As4 | 1.95 |
| O16 | 0.88 | 0.528 0.517 0.075 | 0.64 | As4 | 1.99 |
| O14 | 0.88 | 0.778 0.767 0.075 | 0.64 | As4 | 1.99 |
| O6 | 0.88 | 0.306 0.450 0.694 | 0.61 | As2 | 1.97 |
| O26 | 0.88 | 0.806 0.950 0.694 | 0.61 | As6 | 1.97 |
| O34 | 0.88 | 0.278 0.267 0.075 | 0.64 | As8 | 1.99 |
| O38 | 0.88 | 0.694 0.233 0.925 | 0.65 | As7 | 1.97 |
| O39 | 0.88 | 0.472 0.483 0.925 | 0.65 | As7 | 1.99 |
| O19 | 0.88 | 0.972 0.983 0.925 | 0.65 | As3 | 1.99 |
| O17 | 0.88 | 0.722 0.733 0.925 | 0.65 | As3 | 1.99 |
| O18 | 0.88 | 0.194 0.733 0.925 | 0.66 | As3 | 1.97 |
| O37 | 0.88 | 0.222 0.233 0.925 | 0.65 | As7 | 1.99 |
| O1 | 0.86 | 0.000 0.900 0.188 | 0.63 | Al4 | 1.69 |
| O23 | 0.86 | 0.806 0.117 0.812 | 0.60 | Al7 | 1.67 |

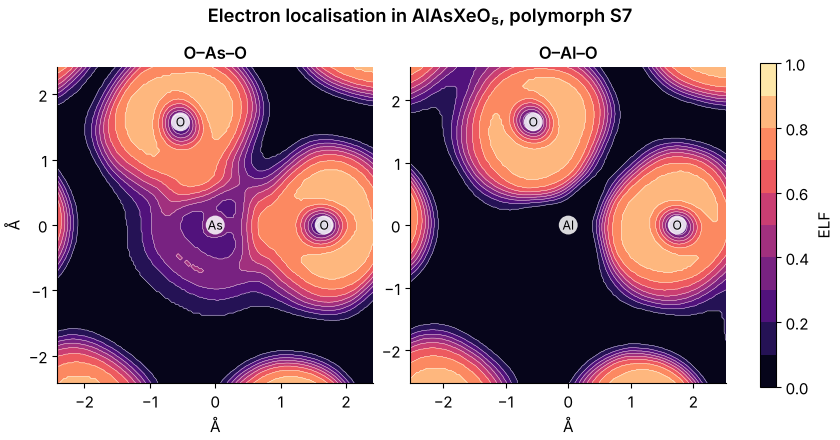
The electron localisation function of the valence electrons in planes through O–As–O and O–Al–O. Atoms within 0.35 Å of a plane are labelled, and values inside their cores mean nothing. Any specks or ragged edges where the density is low are numerical noise.

VASP averages an electron's electrostatic energy in the smooth density over a small sphere round each nucleus. Between atoms of one element, a lower energy tends to bind the core electrons more tightly. It isn't a core level, which also feels exchange and correlation, and the true shape of the atom's own shells inside its sphere. So calculated core levels can split by more or less. These are VASP's values in eV, with the atoms in order of atomic number.

```
 average (electrostatic) potential at core
       1-124.5803       2-128.0677       3-124.5809       4-124.4893       5-124.4886
       6-124.4894       7-124.4892       8-124.4882       9-124.4897      10-128.0673
      11-124.5800      12-128.0670      13-124.5792      14-124.4884      15-124.4875
      16-124.4887      17-124.4882      18-124.4872      19-124.4886      20-128.0674
      21-124.5794      22-128.0674      23-124.5807      24-124.4887      25-124.4897
      26-124.4891      27-124.4896      28-124.4899      29-124.4889      30-128.0670
      31-124.5802      32-128.0672      33-124.5800      34-124.4865      35-124.4868
      36-124.4884      37-124.4875      38-124.4880      39-124.4886      40-128.0676
      41 -82.3968      42 -82.3980      43 -82.3977      44 -82.3978      45 -82.3989
      46 -82.3984      47 -82.3976      48 -82.3963      49 -43.8241      50 -43.8243
      51 -43.8227      52 -43.8227      53 -43.8242      54 -43.8243      55 -43.8228
      56 -43.8221      57 -60.2909      58 -60.2771      59 -60.2772      60 -60.2908
      61 -60.2776      62 -60.2763      63 -60.2655      64 -60.2657
```

| Site | Energy at the core (eV) | Below the element's mean (eV) | Madelung potential of the Bader charges (V) | Of the nominal charges (V) |
| --- | --- | --- | --- | --- |
| Al1 | -82.397 | 0.00 | -26.74 | -46.72 |
| Al2 | -82.398 | 0.00 | -26.73 | -46.86 |
| Al3 | -82.398 | 0.00 | -26.73 | -69.87 |
| Al4 | -82.398 | 0.00 | -26.73 | -69.87 |
| Al5 | -82.399 | 0.00 | -26.73 | -46.70 |
| Al6 | -82.398 | 0.00 | -26.73 | -46.85 |
| Al7 | -82.398 | 0.00 | -26.73 | -69.87 |
| Al8 | -82.396 | 0.00 | -26.73 | -69.88 |
| As1 | -43.824 | 0.00 | -31.84 | -63.14 |
| As2 | -43.824 | 0.00 | -31.84 | -63.27 |
| As3 | -43.823 | 0.00 | -31.84 | -86.62 |
| As4 | -43.823 | 0.00 | -31.84 | -86.61 |
| As5 | -43.824 | 0.00 | -31.84 | -63.13 |
| As6 | -43.824 | 0.00 | -31.84 | -63.27 |
| As7 | -43.823 | 0.00 | -31.83 | -86.61 |
| As8 | -43.822 | 0.00 | -31.83 | -86.61 |
| Xe1 | -60.291 | +0.01 | – | +40.72 |
| Xe2 | -60.277 | 0.00 | -2.87 | +21.42 |
| Xe3 | -60.277 | 0.00 | -2.87 | +21.45 |
| Xe4 | -60.291 | +0.01 | – | +40.72 |
| Xe5 | -60.278 | 0.00 | -2.87 | +21.45 |
| Xe6 | -60.276 | 0.00 | -2.87 | +21.41 |
| Xe7 | -60.266 | -0.01 | -2.93 | -44.34 |
| Xe8 | -60.266 | -0.01 | -2.93 | -44.34 |
| O1 | -124.580 | -0.64 | +24.34 | +2.54 |
| O2 | -128.068 | +2.85 | +2.44 | -21.22 |
| O3 | -124.581 | -0.64 | +24.34 | +2.47 |
| O4 | -124.489 | -0.73 | +21.33 | +28.41 |
| O5 | -124.489 | -0.73 | +21.34 | +28.37 |
| O6 | -124.489 | -0.73 | +21.33 | +28.42 |
| O7 | -124.489 | -0.73 | +21.33 | +28.57 |
| O8 | -124.488 | -0.73 | +21.34 | +28.52 |
| O9 | -124.490 | -0.73 | +21.33 | +28.57 |
| O10 | -128.067 | +2.84 | +2.45 | -21.19 |
| O11 | -124.580 | -0.64 | +24.34 | +1.88 |
| O12 | -128.067 | +2.84 | +2.44 | -29.45 |
| O13 | -124.579 | -0.64 | +24.33 | +1.94 |
| O14 | -124.488 | -0.73 | +21.32 | -2.83 |
| O15 | -124.487 | -0.74 | +21.33 | -2.83 |
| O16 | -124.489 | -0.73 | +21.33 | -2.83 |
| O17 | -124.488 | -0.73 | +21.32 | -2.82 |
| O18 | -124.487 | -0.74 | +21.33 | -2.82 |
| O19 | -124.489 | -0.73 | +21.32 | -2.82 |
| O20 | -128.067 | +2.84 | +2.45 | -29.47 |
| O21 | -124.579 | -0.64 | +24.34 | +2.55 |
| O22 | -128.067 | +2.84 | +2.44 | -21.23 |
| O23 | -124.581 | -0.64 | +24.34 | +2.47 |
| O24 | -124.489 | -0.73 | +21.33 | +28.39 |
| O25 | -124.490 | -0.73 | +21.33 | +28.42 |
| O26 | -124.489 | -0.73 | +21.33 | +28.41 |
| O27 | -124.490 | -0.73 | +21.33 | +28.56 |
| O28 | -124.490 | -0.73 | +21.33 | +28.56 |
| O29 | -124.489 | -0.73 | +21.33 | +28.56 |
| O30 | -128.067 | +2.84 | +2.45 | -21.20 |
| O31 | -124.580 | -0.64 | +24.33 | +1.88 |
| O32 | -128.067 | +2.84 | +2.44 | -29.44 |
| O33 | -124.580 | -0.64 | +24.33 | +1.95 |
| O34 | -124.487 | -0.74 | +21.33 | -2.84 |
| O35 | -124.487 | -0.74 | +21.33 | -2.84 |
| O36 | -124.488 | -0.73 | +21.33 | -2.83 |
| O37 | -124.487 | -0.74 | +21.33 | -2.82 |
| O38 | -124.488 | -0.73 | +21.32 | -2.82 |
| O39 | -124.489 | -0.73 | +21.32 | -2.82 |
| O40 | -128.068 | +2.84 | +2.45 | -29.46 |

The Madelung potentials are Ewald sums over point charges at the other nuclei. A higher one binds electrons more tightly, but it leaves out the atom's own charge and the shapes of its neighbours, so it need not follow small shifts. Their energy, E = ½ Σ qV, is -17.78 eV per atom with the Bader charges and -35.04 with the nominal ones.

## Thermal expansion and heat capacity of polymorph S7

The phonons here are calculated in the learned interatomic potential that was used for the structure search.

### Polymorph S7

The structure (C2/m, 64 atoms) was taken from DFT and relaxed again in the learned potential, since phonons need a structure at rest in the forces that are used. Its volume went from 20.826 to 20.928 Å³ per atom, a change of 0.5%, and the furthest that an atom moved within the cell was 0.078 Å. The conventional cell is then a = 9.579, b = 5.530 and c = 25.487 Å, with α = 90.0°, β = 97.2° and γ = 90.0°.

The force constants come from moving each of the 32 atoms of the primitive cell by ±0.02 Å along three axes, in a supercell of 1824 atoms. On a mesh of 14×14×2 wave vectors, which avoids Γ, the frequencies reach 47.51 THz and average 12.05 THz. As interpolated, the lowest is imaginary, at 0.33i THz, and the 0.04% of the modes that are imaginary or under 0.1 THz are left out of every sum.

The softest interpolated modes were calculated again in supercells that hold their wave vectors, which are given in the primitive cell's reciprocal axes.

| q | Atoms in the supercell | Lowest mode as interpolated (THz) | Calculated directly (THz) |
| --- | --- | --- | --- |
| (0, 0, −1/3) | 96 | 0.38i | 0.14 |
| (0, 0, 1/2) | 64 | 0.43i | 0.19 |

The harmonic modes give the following.

| T (K) | Heat capacity at a fixed cell (J/(K mol of atoms)) | Vibrational entropy (J/(K mol of atoms)) |
| --- | --- | --- |
| 50 | 6.41 | 6.09 |
| 100 | 10.55 | 11.92 |
| 150 | 13.31 | 16.76 |
| 200 | 15.33 | 20.88 |
| 250 | 16.89 | 24.47 |
| 300 | 18.14 | 27.67 |
| 350 | 19.17 | 30.54 |
| 400 | 20.01 | 33.16 |
| 450 | 20.70 | 35.55 |
| 500 | 21.27 | 37.77 |
| 600 | 22.13 | 41.72 |
| 700 | 22.74 | 45.18 |
| 800 | 23.18 | 48.25 |
| 900 | 23.51 | 51.00 |
| 1000 | 23.75 | 53.49 |

As a test, six supercells were drawn from the harmonic phonons' own distribution of displacements, with zero-point motion. This is the rms force that the harmonic constants miss in them, as a share of the whole, at the first of 100, 300 and 600 K where it passes 40%. The test's supercell is smaller than the phonons', and has harmonic constants of its own. A large share need not shift an element's mean frequency much.

| T (K) | All atoms of S7 | O | Al | As | Xe |
| --- | --- | --- | --- | --- | --- |
| 100 | 30% | 34% | 18% | 19% | 47% |
| 300 | 52% | 61% | 23% | 22% | 73% |

Polymorph S7's thermal expansion couldn't be calculated. To first order, warming to 300 K would strain it by 2.4% in the mean and 7.5% along one direction, and that theory is used only up to 1.7% and 3%. On the 14×14×2 mesh that gives the expansion, which can miss softer modes between its points, its lowest interpolated branch reaches 0.33i THz, and so soft a branch can make the strains from warming far too large. With the force constants interpolated between the supercell's own wave vectors, S7 has imaginary modes down to 0.43i THz, which are left out of any sum that meets them. At q = (0, 0, 1/2) in the primitive cell's reciprocal axes, interpolation gives 0.43i THz, and a supercell that holds that wave vector gives 0.19 THz. So that mode is an artefact of the interpolation. False softness tends to overstate the atoms' thermal motion, and makes other values that hang on the lowest modes less sure. The potential has no spins, so magnetic order, its heat capacity and its coupling to the lattice are left out. In S7 52% of the rms force at 300 K isn't harmonic, so its values at that temperature and above are rough. For Xe in S7 47% of the rms force isn't harmonic at 100 K, so that element's motion is rough from there. No separate long-range electric term is added to the phonons, so the splitting of longitudinal from transverse optical modes is missing at Γ and rough near it. Values above room temperature assume that the phase survives.

## Thermal conductivity of the lattice of polymorph S7

The phonons here are calculated in the learned interatomic potential that was used for the structure search.

Phonons carry heat in two ways. Each mode travels as a particle until it is scattered, which gives κ = Σ c·v·v·τ/V from its heat capacity c, group velocity v and lifetime τ. Where branches lie closer together than their widths, heat also passes between them like a wave. That second part, the coherence, comes from the terms of the Green–Kubo formula that join two different branches at one wave vector, each weighted by a Lorentzian of their difference in frequency with the sum of their widths. It is negligible in simple crystals, but its share grows with temperature, and it can dominate in large or soft cells. Both need the modes' widths, and so the cubic part of the energy.

### Polymorph S7

The structure (32 atoms in the primitive cell) is at rest in the potential, and its harmonic constants come from a supercell of 1824 atoms.

#### How anharmonic it is

Six supercells were drawn at each temperature from the harmonic phonons' own distribution of displacements, with zero-point motion and without modes under 0.3 THz. The measure is the rms of the force that the harmonic constants miss, over the rms of the whole force. The test's supercell is smaller than the phonons', and has harmonic constants of its own. Perturbation theory is taken here to be rough where that passes 0.4.

| T (K) | All atoms | O | Al | As | Xe |
| --- | --- | --- | --- | --- | --- |
| 100 | 0.296 | 0.337 | 0.184 | 0.191 | 0.470 |
| 300 | 0.522 | 0.607 | 0.232 | 0.225 | 0.732 |
| 600 | 0.670 | 0.768 | 0.297 | 0.266 | 0.850 |

#### Third-order force constants

Each atom of the primitive cell was moved by ±0.03 Å along each axis, together with each atom within 5.97 Å of it, in a supercell of 224 atoms. That took 63,432 supercells. From the force F on a third atom, Φ = −[F(+,+) − F(+,−) − F(−,+) + F(−,−)]/(4h²), where h is the step. The constants were kept for the 55,646 ordered sets of three atoms, the first in the primitive cell, that all lie within that range of one another. They should not depend on the order of the three, and averaging over the orders changed them by 0.21%. They should also sum to zero over any one atom, since moving the whole crystal costs nothing. The cut-off breaks that rule slightly, and restoring it changed them by 0.18%.

#### Widths

A mode decays into two others, or merges with one, at a rate given by the golden rule, and its width is that rate over 2π. The sum runs over a mesh of 270 wave vectors, of which 80 are distinct, with tetrahedra for the conservation of energy. Natural isotopes add a width that doesn't depend on temperature. Widths here are full widths in THz, and a lifetime is τ = 1/(2π × width). These are the optical modes at Γ. The rule fails for a mode that is wider than its frequency, and overstates the isotopes' width in a flat branch. No separate long-range electric term is added to the phonons, so the splitting of longitudinal from transverse optical modes is missing at Γ and rough near it.

| Mode | THz | Width at 100 K | 300 K | 600 K | From isotopes | Lifetime at 300 K (ps) |
| --- | --- | --- | --- | --- | --- | --- |
| 4 | 0.38 | 0.2405 | overdamped | overdamped | 0.0000 | overdamped |
| 5 | 0.39 | 0.1890 | overdamped | overdamped | 0.0000 | overdamped |
| 6 | 0.48 | 0.0224 | 0.0677 | 0.1355 | 0.0000 | 2.35 |
| 7 | 0.48 | 0.0221 | 0.0668 | 0.1336 | 0.0000 | 2.38 |
| 8 | 0.50 | 0.0066 | 0.0200 | 0.0401 | 0.0000 | 7.95 |
| 9 | 0.64 | 0.0098 | 0.0296 | 0.0593 | 0.0000 | 5.37 |
| 10 | 0.78 | 0.7775 | overdamped | overdamped | 0.0003 | overdamped |
| 11 | 0.78 | 0.7659 | overdamped | overdamped | 0.0003 | overdamped |
| 12 | 0.87 | 0.0070 | 0.0215 | 0.0431 | 0.0002 | 7.34 |
| 13 | 0.87 | 0.0076 | 0.0232 | 0.0465 | 0.0002 | 6.82 |
| 14 | 0.95 | 0.0925 | 0.2771 | 0.5542 | 0.0002 | 0.574 |
| 15 | 0.95 | 0.0569 | 0.1705 | 0.3410 | 0.0002 | 0.932 |
| 16 | 1.07 | 0.1410 | 0.4223 | 0.8446 | 0.0021 | 0.375 |
| 17 | 1.18 | 0.3935 | 1.1753 | overdamped | 0.0001 | 0.135 |
| 18 | 1.29 | 0.1749 | 0.5228 | 1.0452 | 0.0002 | 0.304 |
| 19 | 1.61 | 0.1281 | 0.4354 | 0.8848 | 0.0000 | 0.366 |
| 20 | 1.61 | 0.1278 | 0.4350 | 0.8842 | 0.0000 | 0.366 |
| 21 | 1.71 | 0.1277 | 0.4339 | 0.8815 | 0.0000 | 0.367 |
| 22 | 1.72 | 0.1258 | 0.4278 | 0.8692 | 0.0000 | 0.372 |
| 23 | 2.33 | 0.0178 | 0.0655 | 0.1338 | 0.0002 | 2.42 |
| 24 | 2.34 | 0.0178 | 0.0651 | 0.1330 | 0.0003 | 2.43 |
| 25 | 2.57 | 0.0082 | 0.0308 | 0.0637 | 0.0000 | 5.17 |
| 26 | 2.57 | 0.0083 | 0.0305 | 0.0630 | 0.0000 | 5.21 |
| 27 | 2.57 | 0.0083 | 0.0311 | 0.0645 | 0.0000 | 5.12 |
| 28 | 2.57 | 0.0078 | 0.0292 | 0.0606 | 0.0000 | 5.44 |
| 29 | 3.39 | 0.0119 | 0.0389 | 0.0786 | 0.0004 | 4.06 |
| 30 | 3.39 | 0.0114 | 0.0375 | 0.0757 | 0.0004 | 4.20 |
| 31 | 3.39 | 0.0115 | 0.0375 | 0.0758 | 0.0003 | 4.21 |
| 32 | 3.39 | 0.0122 | 0.0399 | 0.0806 | 0.0003 | 3.95 |
| 33 | 3.62 | 0.0193 | 0.0794 | 0.1656 | 0.0033 | 1.92 |
| 34 | 3.62 | 0.0188 | 0.0780 | 0.1630 | 0.0059 | 1.90 |
| 35 | 3.63 | 0.0173 | 0.0723 | 0.1511 | 0.0016 | 2.16 |
| 36 | 3.63 | 0.0203 | 0.0829 | 0.1728 | 0.0017 | 1.88 |
| 37 | 3.74 | 0.0229 | 0.0934 | 0.1949 | 0.0002 | 1.70 |
| 38 | 3.74 | 0.0243 | 0.0990 | 0.2068 | 0.0002 | 1.60 |
| 39 | 3.75 | 0.0235 | 0.0956 | 0.1997 | 0.0002 | 1.66 |
| 40 | 3.75 | 0.0230 | 0.0939 | 0.1962 | 0.0002 | 1.69 |
| 41 | 5.88 | 0.1427 | 0.4349 | 0.8784 | 0.0001 | 0.366 |
| 42 | 5.88 | 0.1248 | 0.3853 | 0.7797 | 0.0002 | 0.413 |
| 43 | 5.88 | 0.1068 | 0.3371 | 0.6846 | 0.0005 | 0.471 |
| 44 | 5.89 | 0.1138 | 0.3598 | 0.7306 | 0.0004 | 0.442 |
| 45 | 6.01 | 0.0359 | 0.1026 | 0.2051 | 0.0000 | 1.55 |
| 46 | 6.02 | 0.0366 | 0.1048 | 0.2096 | 0.0000 | 1.52 |
| 47 | 9.42 | 0.0523 | 0.1475 | 0.2979 | 0.0005 | 1.08 |
| 48 | 9.43 | 0.0569 | 0.1633 | 0.3308 | 0.0005 | 0.972 |
| 49 | 9.43 | 0.0484 | 0.1384 | 0.2807 | 0.0006 | 1.15 |
| 50 | 9.43 | 0.0632 | 0.1806 | 0.3652 | 0.0006 | 0.878 |
| 51 | 9.80 | 0.0147 | 0.0638 | 0.1419 | 0.0004 | 2.48 |
| 52 | 9.80 | 0.0149 | 0.0638 | 0.1415 | 0.0005 | 2.48 |
| 53 | 9.81 | 0.0156 | 0.0680 | 0.1511 | 0.0005 | 2.32 |
| 54 | 9.81 | 0.0159 | 0.0688 | 0.1525 | 0.0006 | 2.29 |
| 55 | 9.98 | 0.0339 | 0.1158 | 0.2410 | 0.0013 | 1.36 |
| 56 | 9.99 | 0.0333 | 0.1099 | 0.2268 | 0.0012 | 1.43 |
| 57 | 10.00 | 0.0301 | 0.1022 | 0.2125 | 0.0009 | 1.54 |
| 58 | 10.01 | 0.0295 | 0.1006 | 0.2098 | 0.0009 | 1.57 |
| 59 | 10.24 | 0.0532 | 0.1222 | 0.2370 | 0.0008 | 1.29 |
| 60 | 10.25 | 0.0531 | 0.1215 | 0.2356 | 0.0008 | 1.30 |
| 61 | 11.35 | 0.0218 | 0.0643 | 0.1343 | 0.0019 | 2.40 |
| 62 | 11.35 | 0.0230 | 0.0632 | 0.1304 | 0.0026 | 2.42 |
| 63 | 11.35 | 0.0244 | 0.0689 | 0.1427 | 0.0022 | 2.24 |
| 64 | 11.35 | 0.0215 | 0.0657 | 0.1380 | 0.0019 | 2.35 |
| 65 | 13.76 | 0.1894 | 0.4267 | 0.8396 | 0.0000 | 0.373 |
| 66 | 13.76 | 0.1772 | 0.4054 | 0.8042 | 0.0000 | 0.393 |
| 67 | 16.23 | 0.0680 | 0.1380 | 0.2631 | 0.0005 | 1.15 |
| 68 | 17.12 | 0.0796 | 0.1490 | 0.2780 | 0.0005 | 1.06 |
| 69 | 18.19 | 0.0670 | 0.1272 | 0.2433 | 0.0005 | 1.25 |
| 70 | 18.20 | 0.1027 | 0.1821 | 0.3388 | 0.0004 | 0.872 |
| 71 | 18.21 | 0.0714 | 0.1317 | 0.2489 | 0.0006 | 1.20 |
| 72 | 18.21 | 0.0769 | 0.1412 | 0.2667 | 0.0007 | 1.12 |
| 73 | 18.22 | 0.0888 | 0.1621 | 0.3036 | 0.0007 | 0.978 |
| 74 | 18.22 | 0.0855 | 0.1565 | 0.2936 | 0.0007 | 1.01 |
| 75 | 18.22 | 0.1239 | 0.2196 | 0.4069 | 0.0008 | 0.722 |
| 76 | 18.22 | 0.0693 | 0.1309 | 0.2485 | 0.0007 | 1.21 |
| 77 | 19.55 | 0.0926 | 0.1877 | 0.3877 | 0.0000 | 0.848 |
| 78 | 19.55 | 0.0762 | 0.1607 | 0.3370 | 0.0000 | 0.990 |
| 79 | 29.12 | 0.0705 | 0.1414 | 0.2689 | 0.0585 | 0.796 |
| 80 | 29.12 | 0.0727 | 0.1447 | 0.2745 | 0.0744 | 0.726 |
| 81 | 29.13 | 0.0720 | 0.1485 | 0.2843 | 0.1187 | 0.596 |
| 82 | 29.13 | 0.0744 | 0.1519 | 0.2901 | 0.1422 | 0.541 |
| 83 | 29.16 | 0.0755 | 0.1514 | 0.2879 | 0.0276 | 0.889 |
| 84 | 29.17 | 0.0777 | 0.1561 | 0.2967 | 0.0319 | 0.847 |
| 85 | 29.17 | 0.0696 | 0.1462 | 0.2813 | 0.1168 | 0.605 |
| 86 | 29.17 | 0.0741 | 0.1514 | 0.2890 | 0.1216 | 0.583 |
| 87 | 30.24 | 0.0414 | 0.0915 | 0.1757 | 0.0023 | 1.70 |
| 88 | 30.24 | 0.0412 | 0.0915 | 0.1759 | 0.0018 | 1.71 |
| 89 | 31.63 | 0.0916 | 0.1635 | 0.2912 | 0.0152 | 0.891 |
| 90 | 31.64 | 0.0786 | 0.1395 | 0.2482 | 0.0194 | 1.00 |
| 91 | 31.67 | 0.0456 | 0.0982 | 0.1839 | 0.0215 | 1.33 |
| 92 | 31.68 | 0.0668 | 0.1302 | 0.2377 | 0.0268 | 1.01 |
| 93 | 33.43 | 0.0580 | 0.0947 | 0.1628 | 0.0087 | 1.54 |
| 94 | 34.27 | 0.3369 | 0.5339 | 0.9055 | 0.0000 | 0.298 |
| 95 | 47.50 | 0.0000 | 0.0000 | 0.0000 | the rule fails | none |
| 96 | 47.51 | 0.0000 | 0.0000 | 0.0000 | the rule fails | none |

Over the whole mesh at 300 K, with the branches numbered by frequency and the means weighted by heat capacity:

| Branch | Mean THz | Heat capacity (kJ/(m³ K)) | Mean speed (km/s) | Mean width (THz) | Particle conductivity (mW/(m K)) |
| --- | --- | --- | --- | --- | --- |
| 1 | 0.30 | 19.9 | 0.202 | 0.1660 | 5.6 |
| 2 | 0.34 | 20.4 | 0.112 | 0.1873 | 0.9 |
| 3 | 0.40 | 20.5 | 0.257 | 0.2021 | 6.2 |
| 4 | 0.66 | 20.6 | 0.209 | 0.6588 | 1.8 |
| 5 | 0.72 | 20.6 | 0.278 | 0.5113 | 3.0 |
| 6 | 0.75 | 20.6 | 0.180 | 0.2782 | 0.7 |
| 7 | 0.78 | 20.6 | 0.107 | 0.1555 | 0.3 |
| 8 | 0.85 | 20.6 | 0.234 | 0.4172 | 0.3 |
| 9 | 0.94 | 20.6 | 0.241 | 0.3631 | 1.0 |
| 10 | 1.03 | 20.6 | 0.275 | overdamped | 1.7 |
| 11 | 1.08 | 20.6 | 0.239 | 0.9406 | 1.4 |
| 12 | 1.11 | 20.6 | 0.262 | 0.4773 | 3.1 |
| 13 | 1.69 | 20.5 | 1.948 | 0.1697 | 71.5 |
| 14 | 1.73 | 20.5 | 1.780 | 0.2337 | 63.0 |
| 15 | 2.09 | 20.4 | 2.240 | 0.1631 | 130.4 |
| 16 | 2.13 | 20.4 | 2.248 | 0.1121 | 140.5 |
| 17 | 2.49 | 20.3 | 1.776 | 0.0842 | 87.6 |
| 18 | 2.51 | 20.3 | 1.618 | 0.0797 | 78.7 |
| 19 | 2.73 | 20.3 | 1.939 | 0.1079 | 53.0 |
| 20 | 2.75 | 20.3 | 1.928 | 0.1080 | 51.6 |
| 21 | 3.04 | 20.2 | 1.403 | 0.0836 | 46.2 |
| 22 | 3.05 | 20.2 | 1.413 | 0.0826 | 47.1 |
| 23 | 3.20 | 20.2 | 0.966 | 0.0824 | 16.8 |
| 24 | 3.21 | 20.2 | 0.956 | 0.0818 | 16.6 |
| 25 | 3.46 | 20.1 | 0.789 | 0.0871 | 15.7 |
| 26 | 3.47 | 20.1 | 0.767 | 0.0860 | 15.4 |
| 27 | 3.54 | 20.1 | 0.592 | 0.0853 | 12.6 |
| 28 | 3.54 | 20.1 | 0.567 | 0.0846 | 11.4 |
| 29 | 3.73 | 20.0 | 0.787 | 0.0864 | 16.4 |
| 30 | 3.74 | 20.0 | 0.797 | 0.0870 | 16.3 |
| 31 | 3.89 | 20.0 | 1.076 | 0.0796 | 19.8 |
| 32 | 3.90 | 20.0 | 1.116 | 0.0792 | 20.6 |
| 33 | 4.08 | 19.9 | 0.832 | 0.0790 | 12.8 |
| 34 | 4.09 | 19.9 | 0.847 | 0.0786 | 13.0 |
| 35 | 4.26 | 19.8 | 1.537 | 0.1043 | 30.2 |
| 36 | 4.27 | 19.8 | 1.565 | 0.1055 | 30.9 |
| 37 | 4.51 | 19.7 | 1.689 | 0.1404 | 40.1 |
| 38 | 4.52 | 19.7 | 1.640 | 0.1400 | 38.8 |
| 39 | 5.14 | 19.5 | 2.895 | 0.1594 | 71.9 |
| 40 | 5.15 | 19.5 | 2.905 | 0.1629 | 71.8 |
| 41 | 6.02 | 19.1 | 1.955 | 0.2449 | 24.0 |
| 42 | 6.04 | 19.1 | 1.934 | 0.2334 | 24.2 |
| 43 | 6.53 | 18.8 | 1.970 | 0.2954 | 22.8 |
| 44 | 6.54 | 18.8 | 1.987 | 0.2992 | 22.6 |
| 45 | 6.94 | 18.6 | 1.744 | 0.4113 | 8.7 |
| 46 | 6.96 | 18.6 | 1.777 | 0.4080 | 9.0 |
| 47 | 8.85 | 17.5 | 0.933 | 0.1788 | 5.8 |
| 48 | 8.87 | 17.5 | 0.950 | 0.1779 | 6.0 |
| 49 | 9.03 | 17.4 | 1.078 | 0.1537 | 9.0 |
| 50 | 9.05 | 17.4 | 1.110 | 0.1525 | 9.6 |
| 51 | 9.53 | 17.0 | 0.650 | 0.1325 | 4.1 |
| 52 | 9.55 | 17.0 | 0.643 | 0.1319 | 4.2 |
| 53 | 9.91 | 16.8 | 0.775 | 0.1337 | 5.5 |
| 54 | 9.92 | 16.8 | 0.800 | 0.1320 | 6.0 |
| 55 | 10.18 | 16.6 | 0.623 | 0.1860 | 3.0 |
| 56 | 10.20 | 16.6 | 0.585 | 0.1900 | 2.7 |
| 57 | 10.39 | 16.5 | 0.456 | 0.1726 | 1.6 |
| 58 | 10.40 | 16.5 | 0.467 | 0.1691 | 1.7 |
| 59 | 10.77 | 16.2 | 0.966 | 0.1271 | 15.8 |
| 60 | 10.84 | 16.1 | 1.039 | 0.1331 | 19.3 |
| 61 | 11.27 | 15.8 | 1.339 | 0.1560 | 12.4 |
| 62 | 11.28 | 15.8 | 1.351 | 0.1491 | 12.8 |
| 63 | 11.80 | 15.4 | 1.222 | 0.1310 | 10.7 |
| 64 | 11.86 | 15.4 | 1.312 | 0.1313 | 12.8 |
| 65 | 13.32 | 14.3 | 1.434 | 0.3207 | 9.0 |
| 66 | 13.34 | 14.3 | 1.458 | 0.3161 | 9.4 |
| 67 | 16.01 | 12.3 | 0.766 | 0.2299 | 3.6 |
| 68 | 16.17 | 12.1 | 0.811 | 0.2111 | 5.1 |
| 69 | 17.34 | 11.3 | 1.630 | 0.1864 | 9.7 |
| 70 | 17.38 | 11.2 | 1.635 | 0.1846 | 9.8 |
| 71 | 18.06 | 10.7 | 0.313 | 0.2212 | 0.3 |
| 72 | 18.09 | 10.7 | 0.392 | 0.2133 | 0.5 |
| 73 | 18.24 | 10.6 | 0.249 | 0.1538 | 0.3 |
| 74 | 18.27 | 10.6 | 0.301 | 0.1509 | 0.5 |
| 75 | 18.32 | 10.5 | 0.365 | 0.1570 | 0.7 |
| 76 | 18.34 | 10.5 | 0.370 | 0.1594 | 0.6 |
| 77 | 18.66 | 10.3 | 1.040 | 0.2014 | 3.7 |
| 78 | 18.74 | 10.2 | 1.078 | 0.2116 | 3.8 |
| 79 | 29.13 | 4.3 | 0.161 | 0.3272 | 0.0 |
| 80 | 29.14 | 4.3 | 0.113 | 0.3418 | 0.0 |
| 81 | 29.19 | 4.3 | 0.132 | 0.3252 | 0.0 |
| 82 | 29.19 | 4.3 | 0.166 | 0.3252 | 0.0 |
| 83 | 29.67 | 4.1 | 0.685 | 0.1579 | 0.7 |
| 84 | 29.68 | 4.1 | 0.679 | 0.1582 | 0.7 |
| 85 | 30.09 | 3.9 | 0.473 | 0.1558 | 1.7 |
| 86 | 30.12 | 3.9 | 0.388 | 0.1474 | 1.7 |
| 87 | 31.41 | 3.5 | 1.292 | 0.1525 | 5.3 |
| 88 | 31.55 | 3.4 | 1.196 | 0.1768 | 7.4 |
| 89 | 31.88 | 3.3 | 0.392 | 0.2174 | 0.2 |
| 90 | 31.90 | 3.3 | 0.431 | 0.2048 | 0.2 |
| 91 | 32.17 | 3.2 | 0.825 | 0.1319 | 1.0 |
| 92 | 32.20 | 3.2 | 0.842 | 0.1383 | 1.0 |
| 93 | 33.00 | 3.0 | 0.827 | 0.1700 | 1.1 |
| 94 | 33.13 | 2.9 | 1.187 | 0.1825 | 1.7 |
| 95 | 47.42 | 0.6 | 0.083 | the rule fails | 0.0 |
| 96 | 47.42 | 0.6 | 0.087 | the rule fails | 0.0 |

The heat capacity comes to 1.44 MJ/(m³ K), and the last column to 1.60 W/(m K). The mean mode moves at 1.06 km/s. Weighted by the particle conductivity, the median speed is 2.83 km/s, the median lifetime 1.6 ps and the median mean free path 4.7 nm.

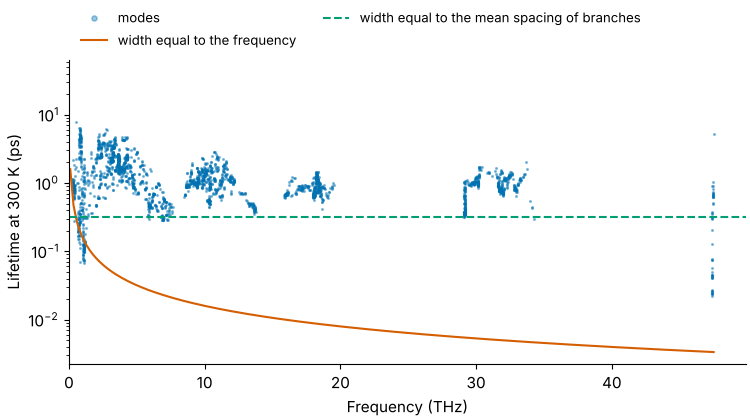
The lifetimes at 300 K of 2,500 modes of S7, picked at random from the mesh's distinct wave vectors. Modes below the dashed line overlap their neighbours, as do some above it where branches crowd. Below the solid line a mode would hardly oscillate, and 67 of those drawn lie there. The short lifetimes in flat branches from 47.5 THz up are probably artefacts of the rule for isotopes, which fails there.

#### The conductivity

Conductivities are in W/(m K). x, y and z are the Cartesian axes in which the conventional cell's unit vectors are a = (0.000, −1.000, 0.000), b = (1.000, 0.000, 0.000), c = (0.000, 0.125, 0.992).

| T (K) | xx | yy | zz | yz | xz | xy | Mean as particles | Mean between branches | Mean in total | Width ÷ frequency, capped at 100%, mean by heat capacity |
| --- | --- | --- | --- | --- | --- | --- | --- | --- | --- | --- |
| 50 | 8.692 | 8.046 | 0.218 | −0.034 | 0.000 | 0.000 | 5.590 | 0.062 | 5.652 | 5.0% |
| 100 | 6.131 | 5.806 | 0.172 | −0.016 | 0.000 | 0.000 | 3.897 | 0.139 | 4.036 | 6.7% |
| 150 | 4.613 | 4.408 | 0.168 | −0.011 | 0.000 | 0.000 | 2.874 | 0.189 | 3.063 | 8.3% |
| 200 | 3.727 | 3.578 | 0.175 | −0.008 | 0.000 | 0.000 | 2.269 | 0.225 | 2.493 | 9.6% |
| 300 | 2.765 | 2.665 | 0.194 | −0.006 | 0.000 | 0.000 | 1.601 | 0.274 | 1.875 | 11.4% |
| 400 | 2.258 | 2.180 | 0.212 | −0.004 | 0.000 | 0.000 | 1.242 | 0.308 | 1.550 | 12.5% |
| 500 | 1.942 | 1.879 | 0.230 | −0.004 | 0.000 | 0.000 | 1.016 | 0.334 | 1.350 | 13.5% |
| 600 | 1.725 | 1.672 | 0.246 | −0.003 | 0.000 | 0.000 | 0.860 | 0.355 | 1.215 | 14.3% |
| 750 | 1.503 | 1.460 | 0.269 | −0.002 | 0.000 | 0.000 | 0.698 | 0.379 | 1.077 | 15.2% |
| 900 | 1.351 | 1.316 | 0.290 | −0.002 | 0.000 | 0.000 | 0.587 | 0.399 | 0.986 | 16.1% |

At 300 K the principal values are 0.194, 2.67 and 2.76, and the terms between branches give 15% of the mean. From 300 to 600 K the mean goes as T to the power −0.63, where particles with a classical heat capacity would give −1. The value at 50 K hangs on few modes, and is the least sure.

With the heat capacity C, the mean conductivity gives the diffusivity κ/C, which sets how fast a change of temperature spreads, and the effusivity √(κC), which sets how much heat a surface takes up.

| T (K) | κ (W/(m K)) | C (MJ/(m³ K)) | Diffusivity (mm²/s) | Effusivity (W √s/(m² K)) |
| --- | --- | --- | --- | --- |
| 100 | 4.04 | 0.837 | 4.82 | 1840 |
| 300 | 1.87 | 1.44 | 1.30 | 1640 |
| 600 | 1.21 | 1.76 | 0.692 | 1460 |

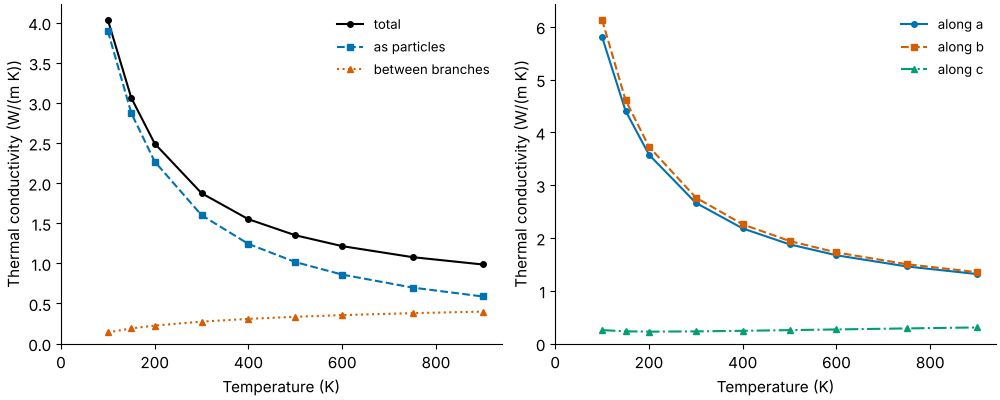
The lattice's thermal conductivity of S7, from the first run (on a mesh, with Lorentzian lines), as the mean over directions with its two parts (left), and in total along the conventional cell's axes (right).

#### Which phonons carry it

| Frequency (THz) | Particle conductivity at 300 K (mW/(m K)) |
| --- | --- |
| 0.00 to 2.38 | 433.0 |
| 2.38 to 4.75 | 694.3 |
| 4.75 to 7.13 | 242.5 |
| 7.13 to 9.50 | 39.7 |
| 9.50 to 11.88 | 99.4 |
| 11.88 to 14.25 | 30.5 |
| 14.25 to 16.63 | 7.0 |
| 16.63 to 19.01 | 29.5 |
| 19.01 to 21.38 | 2.1 |
| 21.38 to 23.76 | 0.0 |
| 23.76 to 26.13 | 0.0 |
| 26.13 to 28.51 | 0.0 |
| 28.51 to 30.89 | 13.0 |
| 30.89 to 33.26 | 8.1 |
| 33.26 to 35.64 | 1.7 |
| 35.64 to 38.01 | 0.0 |
| 38.01 to 40.39 | 0.0 |
| 40.39 to 42.76 | 0.0 |
| 42.76 to 45.14 | 0.0 |
| 45.14 to 47.52 | 0.0 |

| Mean free path up to (nm) | Share of the particle conductivity |
| --- | --- |
| 0.48 | 0.7% |
| 0.96 | 3.8% |
| 1.9 | 14.3% |
| 3.9 | 40.5% |
| 7.7 | 70.0% |
| 15 | 97.0% |
| 31 | 99.7% |

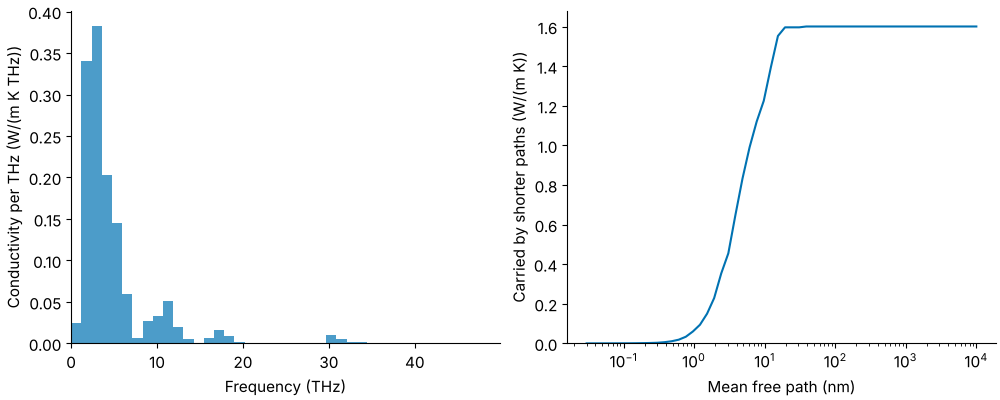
Which phonons of S7 carry the particle part of the conductivity at 300 K, by frequency (left) and accumulated over mean free path (right). Half of it comes from under 3.1 THz, and half from paths shorter than 4.7 nm.

Walls a distance L apart add a rate of about v/L to each mode. This is the mean conductivity with them, taking the terms between branches as unchanged, beside that of an isotopically pure crystal.

| T (K) | Large crystal | L = 10 nm | L = 30 nm | L = 100 nm | L = 1,000 nm | No isotopes |
| --- | --- | --- | --- | --- | --- | --- |
| 100 | 4.04 | 1.56 | 2.49 | 3.34 | 3.95 | 4.05 |
| 300 | 1.87 | 1.33 | 1.62 | 1.78 | 1.86 | 1.88 |
| 600 | 1.21 | 1.04 | 1.14 | 1.19 | 1.21 | 1.23 |

#### Convergence

At 300 K, as means over directions in W/(m K):

| Run | Wave vectors | Range of the constants (Å) | As particles | Between branches | Total |
| --- | --- | --- | --- | --- | --- |
| Main | 270 | 5.97 | 1.601 | 0.274 | 1.875 |
| Coarser mesh | 56 | 5.97 | 1.351 | 0.281 | 1.632 |
| Coarser mesh and shorter range | 56 | 4.92 | 1.565 | 0.276 | 1.842 |

The runs' differences give an error bar on the mean at 300 K. Where the finer mesh gives more, what a mesh misses is taken to go as its spacing.

| Source | Arithmetic | Change (W/(m K)) |
| --- | --- | --- |
| Mesh, carried on to an endless one | (1.875 − 1.632)/(∛(270/56) − 1) | 0.352 |
| Range of the constants | 1.842 − 1.632 | 0.210 |

The root of the sum of their squares is 0.410 W/(m K).

A finite mesh misses the longest sound waves, and relaxation times treat collisions that keep the crystal momentum as if they resisted the flow. Both tend to make the value too low, and leaving out four-phonon scattering and defects makes it too high.

### The polymorph's values

At 300 K the mean is 1.9 ± 0.4 W/(m K). That bar is the mean's alone, and covers the mesh and the range of the third-order constants, but those constants weren't tested against DFT for S7. It doesn't cover the harmonic supercell's size, four-phonon scattering, the shift of frequencies with temperature or defects, which may matter more.

At 300 K S7 conducts 2.67, 2.76 and 0.231 W/(m K) along its conventional axes a, b and c. Half of its particle part comes from mean free paths under 4.7 nm, and grains of 30 nm would bring the mean down to 1.62 W/(m K).

The formula for the coherence counts beating within one layer, chain or molecular unit as flow, even where no force joins that unit to the next. So it can overstate the conductivity across weak bonds, and with it the mean, which the bar doesn't cover. In S7 a coarser mesh changes the value at 300 K by −13%, so it isn't converged to better than that. In S7 the modes' widths at 300 K average 11% of their frequencies, counting none as over 100%, and modes wider than their frequency hold 3.9% of the heat capacity. The theory takes the widths to be small, so the value is far rougher than its bar. With the force constants interpolated between the supercell's own wave vectors, S7 has imaginary modes down to 0.43i THz, which are left out of any sum that meets them. At q = (0, 0, 1/2) in the primitive cell's reciprocal axes, interpolation gives 0.43i THz, and a supercell that holds that wave vector gives 0.19 THz. So that mode is an artefact of the interpolation. False softness tends to overstate the atoms' thermal motion, and makes other values that hang on the lowest modes less sure. The potential has no spins, so magnetic order, its heat capacity and its coupling to the lattice are left out. In S7 52% of the rms force at 300 K isn't harmonic, so its values at that temperature and above are rough. For Xe in S7 47% of the rms force isn't harmonic at 100 K, so that element's motion is rough from there. No separate long-range electric term is added to the phonons, so the splitting of longitudinal from transverse optical modes is missing at Γ and rough near it. The values are for a perfect crystal, and assume that the phase survives at each temperature.

Further known sources of error: the Lorentzian lines, which overstate the terms between branches.

## Inelastic neutron scattering of polymorph S7

The phonons here are calculated in the learned interatomic potential that was used for the structure search.

A neutron that creates a phonon loses that phonon's energy, so the scattering at each momentum transfer Q maps the spectrum. For one mode of angular frequency ω and eigenvector e, the strength is |Σ b·exp(−Q·U·Q/2)·(Q·e)/√m|²·(n + 1)·ħ/(2ω). Σ runs over the primitive cell's N atoms, b is the natural element's coherent scattering length in pymatgen's table, U the atom's mean square displacement, m its mass and n the mode's occupation. The dynamical matrix is taken at Q with the atoms' positions in its phases, so e already holds the phase factor through which the atoms interfere. S(Q, E) is the sum of the strengths in an energy bin, averaged over the directions of Q, and divided by N and by the bin's width. Modes under 0.1 THz are left out.

### Polymorph S7

The phonons are the learned potential's, from a supercell of 1824 atoms. In each of 40 shells of Q, 0.25 1/Å thick, 100 vectors were drawn at random. The table gives S(Q, E) in thousandths of fm² per meV and atom, averaged over ranges of Q in 1/Å. Empty rows are skipped. Below the optical modes the scattering comes from few of the vectors, and is the least sure. Warming fills the low modes, but its thermal factor also weakens every one-phonon line, so the warm spectrum can lie under the cold one at high energies.

| Energy (meV) | 20 K, Q 0 to 2 | 20 K, Q 2 to 4 | 20 K, Q 4 to 6 | 20 K, Q 6 to 8 | 20 K, Q 8 to 10 | 300 K, Q 2 to 10 |
| --- | --- | --- | --- | --- | --- | --- |
| 0.0 to 2.6 | 10.6 | 52.7 | 123.8 | 189.4 | 205.4 | 225.9 |
| 2.6 to 5.2 | 7.1 | 50.1 | 123.2 | 179.2 | 254.4 | 200.5 |
| 5.2 to 7.8 | 2.3 | 16.9 | 61.2 | 87.4 | 114.0 | 157.4 |
| 7.8 to 10.3 | 6.8 | 31.8 | 125.3 | 226.9 | 243.5 | 178.5 |
| 10.3 to 12.9 | 5.0 | 38.4 | 99.2 | 149.7 | 241.0 | 161.8 |
| 12.9 to 15.5 | 11.3 | 79.3 | 220.4 | 322.8 | 425.2 | 207.9 |
| 15.5 to 18.1 | 6.7 | 42.9 | 104.8 | 189.8 | 246.2 | 151.6 |
| 18.1 to 20.7 | 1.9 | 15.8 | 48.2 | 79.6 | 112.0 | 62.0 |
| 20.7 to 23.3 | 0.6 | 5.7 | 16.9 | 30.7 | 39.6 | 21.4 |
| 23.3 to 25.9 | 1.0 | 12.5 | 30.4 | 49.3 | 73.3 | 34.7 |
| 25.9 to 28.4 | 1.2 | 8.3 | 28.0 | 41.5 | 55.8 | 26.2 |
| 28.4 to 31.0 | 1.2 | 6.6 | 20.5 | 35.1 | 49.2 | 20.8 |
| 31.0 to 33.6 | 0.1 | 0.6 | 1.5 | 3.4 | 3.9 | 1.7 |
| 33.6 to 36.2 | 0.6 | 4.5 | 13.7 | 19.7 | 30.6 | 11.4 |
| 36.2 to 38.8 | 1.1 | 7.9 | 20.6 | 35.5 | 49.7 | 18.8 |
| 38.8 to 41.4 | 1.7 | 12.1 | 34.4 | 53.6 | 90.0 | 30.8 |
| 41.4 to 44.0 | 2.1 | 11.4 | 30.1 | 52.8 | 79.4 | 27.8 |
| 44.0 to 46.6 | 1.5 | 7.8 | 20.2 | 37.6 | 54.6 | 18.9 |
| 46.6 to 49.1 | 1.5 | 6.4 | 15.7 | 23.6 | 36.8 | 12.7 |
| 49.1 to 51.7 | 0.6 | 3.1 | 5.9 | 11.3 | 16.3 | 5.5 |
| 51.7 to 54.3 | 0.1 | 0.7 | 1.8 | 2.5 | 4.9 | 1.6 |
| 54.3 to 56.9 | 0.3 | 1.9 | 6.2 | 9.9 | 15.9 | 5.3 |
| 56.9 to 59.5 | 0.0 | 0.0 | 0.0 | 0.0 | 0.0 | 0.0 |
| 64.7 to 67.2 | 0.4 | 2.2 | 5.4 | 10.9 | 16.9 | 5.1 |
| 67.2 to 69.8 | 0.1 | 0.7 | 1.6 | 3.2 | 5.1 | 1.6 |
| 69.8 to 72.4 | 0.1 | 1.1 | 2.6 | 4.8 | 7.5 | 2.4 |
| 72.4 to 75.0 | 0.4 | 2.4 | 6.1 | 11.6 | 14.6 | 5.3 |
| 75.0 to 77.6 | 0.8 | 6.3 | 12.6 | 25.9 | 36.8 | 12.4 |
| 77.6 to 80.2 | 0.1 | 0.7 | 1.5 | 2.6 | 3.5 | 1.2 |
| 80.2 to 82.8 | 0.0 | 0.1 | 0.1 | 0.4 | 0.6 | 0.2 |
| 119.0 to 121.6 | 0.3 | 5.8 | 12.6 | 24.5 | 34.4 | 11.8 |
| 121.6 to 124.1 | 0.3 | 2.3 | 5.3 | 10.3 | 14.0 | 4.7 |
| 124.1 to 126.7 | 0.3 | 2.5 | 5.6 | 11.8 | 16.1 | 5.1 |
| 126.7 to 129.3 | 0.0 | 0.3 | 0.6 | 0.9 | 1.7 | 0.5 |
| 129.3 to 131.9 | 0.8 | 3.3 | 7.4 | 14.4 | 20.6 | 6.9 |
| 131.9 to 134.5 | 1.0 | 3.2 | 7.1 | 13.7 | 20.1 | 6.5 |
| 134.5 to 137.1 | 0.4 | 1.8 | 3.6 | 8.5 | 10.5 | 3.4 |
| 137.1 to 139.7 | 0.1 | 0.6 | 1.3 | 2.5 | 3.4 | 1.1 |
| 139.7 to 142.2 | 0.0 | 0.1 | 0.1 | 0.5 | 0.5 | 0.2 |
| 194.0 to 196.6 | 0.2 | 2.5 | 3.3 | 4.8 | 8.8 | 1.1 |

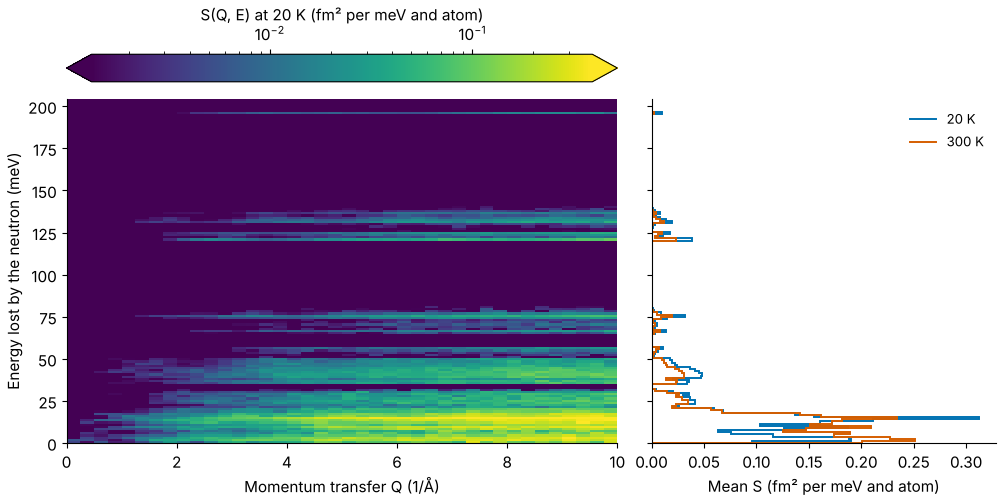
The coherent one-phonon scattering by a powder of S7 at 20 K (left, on a logarithmic scale), and its mean over Q from 2 to 10 1/Å at two temperatures (right). The speckle comes from sampling 100 vectors in each shell of Q.

These are the peaks of the mean spectrum at 20 K. A peak is a bin, 1.29 meV wide, that stands over three combined standard errors above the dip between it and any higher one. The search starts after the first bin that lies wholly above 0.1 THz, and at most the ten highest are listed.

| Energy (meV) | THz | S (fm² per meV and atom) | Standard error of S over ten batches of directions |
| --- | --- | --- | --- |
| 9.7 | 2.35 | 0.1871 | ±0.0084 |
| 14.9 | 3.60 | 0.3126 | ±0.0053 |
| 25.2 | 6.10 | 0.0416 | ±0.0019 |
| 36.9 | 8.91 | 0.0362 | ±0.0013 |
| 40.7 | 9.85 | 0.0482 | ±0.0015 |
| 66.6 | 16.10 | 0.0139 | ±0.0004 |
| 75.6 | 18.29 | 0.0318 | ±0.0007 |
| 120.9 | 29.24 | 0.0386 | ±0.0012 |
| 124.8 | 30.17 | 0.0176 | ±0.0005 |
| 131.3 | 31.74 | 0.0199 | ±0.0005 |

### Limits

As a test, six supercells were drawn from the harmonic phonons' own distribution of displacements, with zero-point motion. This is the rms force that the harmonic constants miss in them, as a share of the whole, at the first of 100, 300 and 600 K where it passes 40%. The test's supercell is smaller than the phonons', and has harmonic constants of its own. A large share need not shift an element's mean frequency much.

| T (K) | All atoms of S7 | O | Al | As | Xe |
| --- | --- | --- | --- | --- | --- |
| 100 | 30% | 34% | 18% | 19% | 47% |
| 300 | 52% | 61% | 23% | 22% | 73% |

The bars cover the sampling alone. Incoherent scattering, absorption, scattering by several phonons and the modes' widths are left out, as is which Q and E an instrument can reach. With the force constants interpolated between the supercell's own wave vectors, S7 has imaginary modes down to 0.43i THz, which are left out of any sum that meets them. At q = (0, 0, 1/2) in the primitive cell's reciprocal axes, interpolation gives 0.43i THz, and a supercell that holds that wave vector gives 0.19 THz. So that mode is an artefact of the interpolation. False softness tends to overstate the atoms' thermal motion, and makes other values that hang on the lowest modes less sure. In S7 52% of the rms force at 300 K isn't harmonic, so its values at that temperature and above are rough. For Xe in S7 47% of the rms force isn't harmonic at 100 K, so that element's motion is rough from there. No separate long-range electric term is added to the phonons, so the splitting of longitudinal from transverse optical modes is missing at Γ and rough near it. The potential has no spins, and magnetic scattering is left out.

## Local structure and the atoms' vibrations of polymorph S7

The phonons here are calculated in the learned interatomic potential that was used for the structure search.

Total scattering and X-ray absorption fine structure see distances between atoms, blurred by vibration. Neighbours tend to move together, so the blur is less than their separate motions would give. For two atoms joined by the unit vector d, the mean square relative displacement is σ² = d·U₁·d + d·U₂·d − 2⟨(d·u₁)(d·u₂)⟩, where U is an atom's own mean square displacement and the last term is summed over all the phonons with their phases.

### Polymorph S7

The phonons are the learned potential's, from a supercell of 1824 atoms and a mesh of 14×14×2 wave vectors. Distances are those of its static structure, with no thermal expansion.

#### Near contacts

Each row is a set of contacts that symmetry makes equal, in the first shell of its two elements. Two elements are listed if their shortest distance is within 1.25 times the larger of their nearest-neighbour distances. A shell ends at the widest gap in their distances that begins within 1.35 times the shortest. σ² is in Å². The last column is the share of the two atoms' separate motion at 300 K that their moving together removes.

| Pair | Length (Å) | In the primitive cell | σ² at 20 K | σ² at 100 K | σ² at 200 K | σ² at 300 K | σ² at 450 K | σ² at 600 K | Correlation |
| --- | --- | --- | --- | --- | --- | --- | --- | --- | --- |
| O–O | 1.208 | 2 | 0.0013 | 0.0013 | 0.0013 | 0.0013 | 0.0014 | 0.0014 | 99% |
| Al–O | 1.731 | 2 | 0.0020 | 0.0020 | 0.0021 | 0.0023 | 0.0027 | 0.0031 | 92% |
| Al–O | 1.732 | 2 | 0.0020 | 0.0021 | 0.0021 | 0.0023 | 0.0027 | 0.0032 | 91% |
| Al–O | 1.739 | 4 | 0.0021 | 0.0021 | 0.0022 | 0.0024 | 0.0028 | 0.0032 | 86% |
| Al–O | 1.739 | 2 | 0.0021 | 0.0021 | 0.0022 | 0.0024 | 0.0028 | 0.0032 | 86% |
| Al–O | 1.739 | 4 | 0.0021 | 0.0021 | 0.0022 | 0.0024 | 0.0028 | 0.0032 | 86% |
| Al–O | 1.739 | 2 | 0.0021 | 0.0021 | 0.0022 | 0.0024 | 0.0028 | 0.0032 | 86% |
| As–O | 1.658 | 4 | 0.0014 | 0.0014 | 0.0014 | 0.0015 | 0.0016 | 0.0018 | 91% |
| As–O | 1.658 | 2 | 0.0014 | 0.0014 | 0.0014 | 0.0015 | 0.0016 | 0.0018 | 91% |
| As–O | 1.658 | 4 | 0.0014 | 0.0014 | 0.0014 | 0.0015 | 0.0016 | 0.0018 | 91% |
| As–O | 1.658 | 2 | 0.0014 | 0.0014 | 0.0014 | 0.0015 | 0.0016 | 0.0018 | 91% |
| As–O | 1.661 | 2 | 0.0013 | 0.0013 | 0.0014 | 0.0014 | 0.0016 | 0.0018 | 95% |
| As–O | 1.661 | 2 | 0.0013 | 0.0013 | 0.0014 | 0.0014 | 0.0016 | 0.0018 | 95% |
| Xe–O | 3.804 | 8 | 0.0102 | 0.0262 | 0.0491 | 0.0726 | 0.1082 | 0.1439 | 14% |
| Xe–O | 3.804 | 4 | 0.0102 | 0.0262 | 0.0491 | 0.0727 | 0.1082 | 0.1440 | 14% |
| Xe–O | 3.825 | 8 | 0.0146 | 0.0484 | 0.0936 | 0.1394 | 0.2083 | 0.2774 | 12% |
| Xe–O | 3.825 | 4 | 0.0146 | 0.0483 | 0.0934 | 0.1390 | 0.2078 | 0.2767 | 12% |
| Xe–O | 4.287 | 2 | 0.0117 | 0.0292 | 0.0557 | 0.0828 | 0.1235 | 0.1644 | 11% |
| Xe–O | 4.313 | 2 | 0.0144 | 0.0424 | 0.0822 | 0.1224 | 0.1830 | 0.2437 | 10% |
| Al–Xe | 4.523 | 6 | 0.0072 | 0.0221 | 0.0425 | 0.0632 | 0.0943 | 0.1255 | 13% |
| Al–Xe | 4.543 | 2 | 0.0117 | 0.0443 | 0.0869 | 0.1297 | 0.1942 | 0.2587 | 10% |
| Al–Xe | 4.544 | 4 | 0.0117 | 0.0444 | 0.0871 | 0.1300 | 0.1945 | 0.2591 | 10% |
| As–Xe | 4.507 | 6 | 0.0065 | 0.0213 | 0.0415 | 0.0620 | 0.0927 | 0.1235 | 14% |
| As–Xe | 4.528 | 6 | 0.0109 | 0.0434 | 0.0859 | 0.1285 | 0.1925 | 0.2565 | 11% |
| Xe–Xe | 4.270 | 4 | 0.0119 | 0.0460 | 0.0912 | 0.1365 | 0.2045 | 0.2726 | 63% |
| Xe–Xe | 4.271 | 2 | 0.0120 | 0.0463 | 0.0917 | 0.1372 | 0.2057 | 0.2742 | 63% |

Where a shell is narrow, a measurement sees its thermal σ² and the static variance of its lengths added together. By kind, and split at any gap of over 0.2 Å, these are:

| Pair | Contacts in the primitive cell | Mean length (Å) | Static variance (Å²) | Thermal σ² at 20 K (Å²) | At 300 K | Range of lengths (Å) | Range of σ² at 300 K |
| --- | --- | --- | --- | --- | --- | --- | --- |
| O–O | 2 | 1.208 | 0.0000 | 0.0013 | 0.0013 | 1.208 to 1.208 | 0.0013 to 0.0013 |
| Al–O | 16 | 1.737 | 0.0000 | 0.0021 | 0.0024 | 1.731 to 1.739 | 0.0023 to 0.0024 |
| As–O | 16 | 1.659 | 0.0000 | 0.0014 | 0.0015 | 1.658 to 1.661 | 0.0014 to 0.0015 |
| Xe–O from 3.80 Å | 24 | 3.814 | 0.0001 | 0.0124 | 0.1060 | 3.804 to 3.825 | 0.0726 to 0.1394 |
| Xe–O from 4.29 Å | 4 | 4.300 | 0.0002 | 0.0131 | 0.1026 | 4.287 to 4.313 | 0.0828 to 0.1224 |
| Al–Xe | 12 | 4.533 | 0.0001 | 0.0095 | 0.0965 | 4.523 to 4.544 | 0.0632 to 0.1300 |
| As–Xe | 12 | 4.517 | 0.0001 | 0.0087 | 0.0952 | 4.507 to 4.528 | 0.0620 to 0.1285 |
| Xe–Xe | 6 | 4.270 | 0.0000 | 0.0119 | 0.1367 | 4.270 to 4.271 | 0.1365 to 0.1372 |

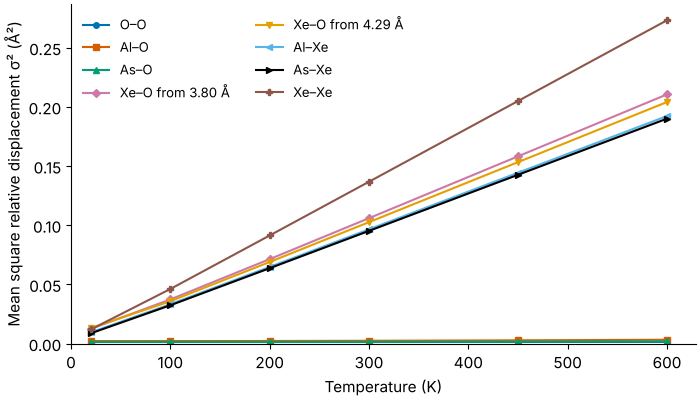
The mean σ² of each kind of near contact in S7. A stiff bond has a small value that rises slowly.

#### Pair distribution

Every pair within 13.5 Å adds a Gaussian of variance σ² at its distance. With ρᵢⱼ(r) the pairs of two elements per Å and per atom, each counted from both of its atoms, ρ the atoms per Å³ and w an element's weight, G(r) = Σ wᵢ·wⱼ·ρᵢⱼ(r)/(⟨w⟩²·r) − 4πr·ρ. Here ρ = 1/20.928. For X-rays w is taken as the atomic number, and for neutrons it is the natural element's scattering length in pymatgen's table. At 300 K, in 1/Å²:

| r (Å) | X-rays | neutrons |
| --- | --- | --- |
| 1.20 | −0.49 | 0.52 |
| 1.30 | −0.77 | −0.73 |
| 1.40 | −0.84 | −0.84 |
| 1.50 | −0.90 | −0.90 |
| 1.60 | 0.80 | 1.64 |
| 1.70 | 3.15 | 5.68 |
| 1.80 | −0.40 | 0.24 |
| 1.90 | −1.14 | −1.13 |
| 2.00 | −1.20 | −1.20 |
| 2.10 | −1.26 | −1.26 |
| 2.20 | −1.32 | −1.32 |
| 2.30 | −1.38 | −1.38 |
| 2.40 | −1.44 | −1.44 |
| 2.50 | −1.48 | −1.41 |
| 2.60 | −1.30 | −0.19 |
| 2.70 | −0.81 | 2.69 |
| 2.80 | −0.88 | 2.53 |
| 2.90 | −1.16 | 1.14 |
| 3.00 | −1.30 | 0.21 |
| 3.10 | −0.51 | 0.79 |
| 3.20 | 1.13 | 2.03 |
| 3.30 | −0.20 | 1.35 |
| 3.40 | 0.24 | 1.36 |
| 3.50 | −0.25 | 0.85 |
| 3.60 | −0.05 | 0.74 |
| 3.70 | 0.00 | 0.44 |
| 3.80 | −0.08 | 0.04 |
| 3.90 | −0.05 | −0.18 |
| 4.00 | 0.12 | −0.25 |
| 4.10 | 0.70 | 0.22 |
| 4.20 | 1.99 | 1.74 |
| 4.30 | 2.67 | 2.21 |
| 4.40 | 1.67 | 0.37 |
| 4.50 | 0.88 | −0.75 |
| 4.60 | 1.35 | −0.12 |
| 4.70 | 1.40 | 0.68 |
| 4.80 | 0.04 | 0.53 |
| 4.90 | −0.84 | −0.07 |
| 5.00 | −1.23 | −0.79 |
| 5.10 | −1.39 | −1.17 |
| 5.20 | −1.31 | −0.89 |
| 5.30 | −1.03 | −0.22 |
| 5.40 | −0.01 | 0.76 |
| 5.50 | 1.93 | 2.19 |
| 5.60 | 2.03 | 2.64 |
| 5.70 | 1.46 | 2.86 |
| 5.80 | 1.36 | 2.92 |
| 5.90 | 0.42 | 1.55 |
| 6.00 | −0.78 | −0.11 |
| 6.10 | −1.48 | −0.97 |
| 6.20 | −1.63 | −1.18 |
| 6.30 | −1.16 | −0.97 |
| 6.40 | −0.23 | −0.47 |
| 6.50 | 0.10 | −0.28 |
| 6.60 | −0.59 | −0.77 |
| 6.70 | −1.05 | −1.30 |
| 6.80 | −0.69 | −1.14 |
| 6.90 | 0.37 | 0.08 |
| 7.00 | 1.19 | 1.15 |
| 7.10 | 1.43 | 1.42 |
| 7.20 | 1.56 | 1.60 |
| 7.30 | 1.12 | 1.40 |
| 7.40 | 0.23 | 0.64 |
| 7.50 | −0.47 | −0.16 |
| 7.60 | −0.93 | −0.76 |
| 7.70 | −1.26 | −1.17 |
| 7.80 | −1.39 | −1.31 |
| 7.90 | −1.14 | −0.86 |
| 8.00 | −0.75 | −0.19 |

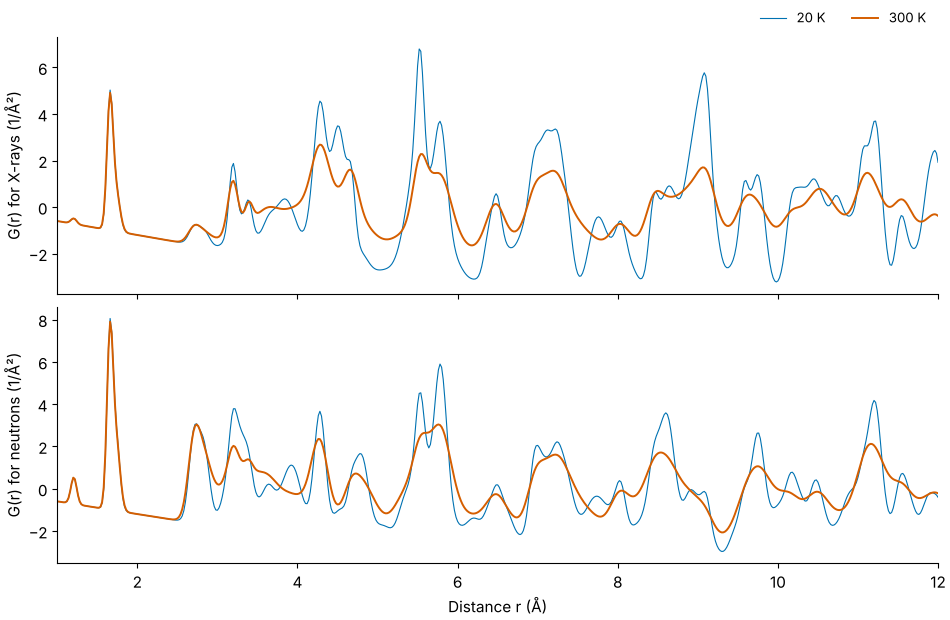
The reduced pair distribution function of S7 at 20 and 300 K, weighted for X-rays and for neutrons. The peaks' widths come from harmonic vibration alone, with no instrument's blur.

#### Kinetic energies and isotopes

An atom's kinetic energy K is half of its share of every mode's energy, and its mean force constant is its mass times its mean square angular frequency. K exceeds the classical 3kT/2 by an amount that, when hot, goes as the force constant over the mass, so among one element's sites the stiffest draws the heavy isotopes most. Modes too soft to count elsewhere are given their classical energy here. For a nominal isotope one unit heavier than the element's mean mass m, whether or not it has one, ln β = (K/kT − 3/2)/(m + 1), to first order in the mass. For the first site below at 300 K that is (59.857/25.852 − 1.5)/(16.00 + 1) = 47.97×10⁻³. Between two phases at equilibrium the difference of their 1000 ln β is the vibrational part of the fractionation, per thousand. In the heaviest elements the nucleus's size matters more.

| Element | Atoms | Nearest neighbour (Å) | K at 20 K (meV) | K at 300 K | K at 600 K | Force constant (N/m) | 1000 ln β at 300 K | At 600 K |
| --- | --- | --- | --- | --- | --- | --- | --- | --- |
| O | 2 | 1.661 | 43.733 | 59.857 | 90.299 | 353 | 47.97 | 14.50 |
| O | 2 | 1.208 | 32.816 | 57.584 | 90.639 | 402 | 42.79 | 14.89 |
| O | 4 | 1.658 | 47.230 | 61.029 | 90.745 | 361 | 50.63 | 15.01 |
| O | 2 | 1.658 | 47.257 | 61.046 | 90.756 | 362 | 50.67 | 15.02 |
| O | 2 | 1.661 | 43.719 | 59.849 | 90.295 | 353 | 47.95 | 14.49 |
| O | 2 | 1.208 | 32.820 | 57.587 | 90.641 | 402 | 42.80 | 14.89 |
| O | 4 | 1.658 | 47.225 | 61.003 | 90.724 | 361 | 50.57 | 14.98 |
| O | 2 | 1.658 | 47.252 | 61.019 | 90.735 | 361 | 50.61 | 14.99 |
| Al | 2 | 1.732 | 45.197 | 57.190 | 87.820 | 460 | 25.45 | 7.09 |
| Al | 2 | 1.731 | 45.184 | 57.178 | 87.812 | 459 | 25.44 | 7.09 |
| As | 2 | 1.658 | 33.194 | 51.774 | 84.974 | 934 | 6.62 | 1.89 |
| As | 2 | 1.658 | 33.182 | 51.760 | 84.965 | 933 | 6.61 | 1.89 |
| Xe | 1 | 4.270 | 3.195 | 38.822 | 77.578 | 5 | 0.01 | 0.00 |
| Xe | 2 | 3.825 | 3.335 | 38.833 | 77.583 | 6 | 0.02 | 0.00 |
| Xe | 1 | 3.804 | 3.555 | 38.850 | 77.592 | 7 | 0.02 | 0.01 |

### Limits

As a test, six supercells were drawn from the harmonic phonons' own distribution of displacements, with zero-point motion. This is the rms force that the harmonic constants miss in them, as a share of the whole, at the first of 100, 300 and 600 K where it passes 40%. The test's supercell is smaller than the phonons', and has harmonic constants of its own. A large share need not shift an element's mean frequency much.

| T (K) | All atoms of S7 | O | Al | As | Xe |
| --- | --- | --- | --- | --- | --- |
| 100 | 30% | 34% | 18% | 19% | 47% |
| 300 | 52% | 61% | 23% | 22% | 73% |

The motion is harmonic, so the peaks are symmetric. These values have no error bar of their own. With the force constants interpolated between the supercell's own wave vectors, S7 has imaginary modes down to 0.43i THz, which are left out of any sum that meets them. At q = (0, 0, 1/2) in the primitive cell's reciprocal axes, interpolation gives 0.43i THz, and a supercell that holds that wave vector gives 0.19 THz. So that mode is an artefact of the interpolation. False softness tends to overstate the atoms' thermal motion, and makes other values that hang on the lowest modes less sure. The potential has no spins, so magnetic order, its heat capacity and its coupling to the lattice are left out. In S7 52% of the rms force at 300 K isn't harmonic, so its values at that temperature and above are rough. For Xe in S7 47% of the rms force isn't harmonic at 100 K, so that element's motion is rough from there. No separate long-range electric term is added to the phonons, so the splitting of longitudinal from transverse optical modes is missing at Γ and rough near it. A shell ends at the widest gap in its distances that begins within 1.35 times the shortest. For loose contacts a small change of structure can move that end far, so their counts and means can't be compared between polymorphs. The Xe–O contacts stop at 4.313 Å, and the next is at 5.421 Å. The Al–Xe contacts stop at 4.544 Å, and the next is at 6.068 Å. The As–Xe contacts stop at 4.528 Å, and the next is at 6.837 Å. The Xe–Xe contacts stop at 4.271 Å, and the next is at 5.530 Å.

## Optical properties of AlAsXeO5 in polymorph S7

It is one ordered structure, in space group C2/m.

#### Set-up

The cell has 64 atoms, and these vectors in Å, which fix the axes x, y and z and all fractional coordinates: a₁ = (5.5382, 0.0001, -0.0004); a₂ = (-0.0001, 9.5917, 0.0002); a₃ = (-2.7706, -1.6129, 25.0908). The ground state is that of r²SCAN+rVV10 in VASP, at 600 eV on a 3×2×1 mesh, with 448 valence electrons. No Hubbard U is added. The spins are in the lowest collinear order that was found for a cell of 64 atoms, with opposed sublattices.

```
       N       E                     dE             d eps       ncg     rms          rms(c)
DAV:   1     0.890284965500E+04    0.89028E+04   -0.16941E+05  8070   0.463E+03
DAV:   2     0.182863483245E+04   -0.70742E+04   -0.65305E+04  5910   0.159E+03
DAV:   3    -0.506992668708E+03   -0.23356E+04   -0.21984E+04  6495   0.416E+02
DAV:   4    -0.840246319367E+03   -0.33325E+03   -0.32749E+03  6480   0.175E+02
DAV:   5    -0.856940885690E+03   -0.16695E+02   -0.16470E+02  6675   0.486E+01
DAV:   6    -0.857630803770E+03   -0.68992E+00   -0.68655E+00  6765   0.859E+00    0.502E+01
DAV:   7    -0.703333065026E+03    0.15430E+03   -0.30459E+01  8085   0.319E+01    0.344E+01
DAV:   8    -0.689136591470E+03    0.14196E+02   -0.13146E+02  8070   0.476E+01    0.172E+01
DAV:   9    -0.689136665033E+03   -0.73563E-04   -0.99013E+00  6915   0.121E+01    0.125E+01
DAV:  10    -0.689141966225E+03   -0.53012E-02   -0.17557E+00  7800   0.723E+00    0.740E+00
DAV:  11    -0.689418540691E+03   -0.27657E+00   -0.10046E+00  6900   0.443E+00    0.144E+00
DAV:  12    -0.689436299661E+03   -0.17759E-01   -0.14062E-01  6195   0.153E+00    0.857E-01
DAV:  13    -0.689437913581E+03   -0.16139E-02   -0.33746E-02  7560   0.738E-01    0.394E-01
DAV:  14    -0.689438910442E+03   -0.99686E-03   -0.78425E-03  7680   0.355E-01    0.237E-01
DAV:  15    -0.689440060626E+03   -0.11502E-02   -0.34531E-03  6210   0.238E-01    0.831E-02
DAV:  16    -0.689440108735E+03   -0.48109E-04   -0.74525E-04  6165   0.109E-01    0.582E-02
DAV:  17    -0.689440028724E+03    0.80011E-04   -0.30904E-04  5925   0.744E-02    0.249E-02
DAV:  18    -0.689439982109E+03    0.46615E-04   -0.13976E-04  5160   0.378E-02    0.202E-02
DAV:  19    -0.689439880514E+03    0.10159E-03   -0.96280E-05  4890   0.419E-02    0.156E-02
DAV:  20    -0.689439793850E+03    0.86665E-04   -0.12455E-04  4530   0.438E-02    0.124E-02
DAV:  21    -0.689439778112E+03    0.15738E-04   -0.94430E-05  4665   0.326E-02
   1 F= -.68943978E+03 E0= -.68943978E+03  d E =-.129274E-11  mag=    -0.0000
```

Its density was then held while many empty bands were found on other meshes. ε₂ is the sum of the squared dipoles of all the vertical transitions at each energy, broadened by Gaussians of 0.1 eV, since tetrahedra need too much memory in so large a cell. This treats electrons and holes as independent, so it has no excitons, no local fields and no transitions that need a phonon. These are the optical run's main settings.

```
ENCUT = 600
NBANDS = 591
ISMEAR = 0
SIGMA = 0.1
ISPIN = 2
METAGGA = R2SCAN
LUSE_VDW = True
BPARAM = 11.95
CPARAM = 0.0093
ICHARG = 11
LOPTICS = True
OMEGAMAX = 120
NEDOS = 12001
CSHIFT = 1e-06
```

#### Convergence

On the 3×1×1 mesh VASP's real part begins with the static tensor:

```
  frequency dependent      REAL DIELECTRIC FUNCTION (independent particle, no local field effects) density-density
     E(ev)        X           Y           Z
    0.000000    2.342850    2.348378    2.492651
```

On the 4×2×1 mesh VASP's real part begins with the static tensor:

```
  frequency dependent      REAL DIELECTRIC FUNCTION (independent particle, no local field effects) density-density
     E(ev)        X           Y           Z
    0.000000    2.337797    2.337699    2.491791
```

| Mesh | Distinct points | Bands | Complete to (eV) | Least direct gap (eV) | ε₁(0) along x | Along y | Along z | Mean |
| --- | --- | --- | --- | --- | --- | --- | --- | --- |
| 3×1×1 | 2 | 600 | 25.89 | 2.404 | 2.343 | 2.348 | 2.493 | 2.395 |
| 4×2×1 | 6 | 600 | 25.89 | 2.395 | 2.338 | 2.338 | 2.492 | 2.389 |

A run is complete up to its top band's lowest level, measured from the valence top. VASP rounds the number of bands up to suit its processors, so two meshes can have unlike numbers. The finer mesh is the one used from here on. As a check, the static limit was also summed directly from the dipoles at the mesh's points, as ε = 1 + (8π e²/V) Σ w r²/ΔE, where r² is the squared dipole as a mean over x, y and z, with e² = 14.400 eV Å, V = 1332.85 Å³ and w each point's weight with its spins. That gives 2.389, against 2.389 from VASP. Up to 23 eV, where both runs are complete, this sum is 2.348 on the coarser mesh and 2.343 on the finer. The table shows how this sum and the oscillator strengths build up with the transitions' energy.

| Up to (eV) | ε₁(0) so far | Electrons' worth of strength |
| --- | --- | --- |
| 3 | 1.007 | 0.05 |
| 4 | 1.022 | 0.22 |
| 5 | 1.042 | 0.62 |
| 6 | 1.060 | 1.16 |
| 7 | 1.096 | 2.62 |
| 8 | 1.204 | 8.53 |
| 9 | 1.293 | 14.67 |
| 10 | 1.428 | 26.56 |
| 12 | 1.765 | 65.95 |
| 14 | 2.006 | 104.99 |
| 16 | 2.139 | 133.46 |
| 18 | 2.227 | 157.91 |
| 20 | 2.292 | 180.51 |
| 22 | 2.327 | 195.54 |
| 24 | 2.354 | 209.13 |
| 26 | 2.370 | 218.81 |
| 28 | 2.379 | 225.29 |
| 30 | 2.383 | 228.23 |
| all | 2.389 | 237.21 |

A complete set of bands would give about the cell's 448 electrons, so 211 are missing, all in transitions above 25.89 eV. One electron's strength at the energy ΔE adds (4π e² ħ²/mV)/ΔE² = 1.03 eV²/ΔE² to the static permittivity. So the permittivity here is too low, by at most 211 × 1.03/25.89² = 0.33, and by less as far as those transitions lie higher.

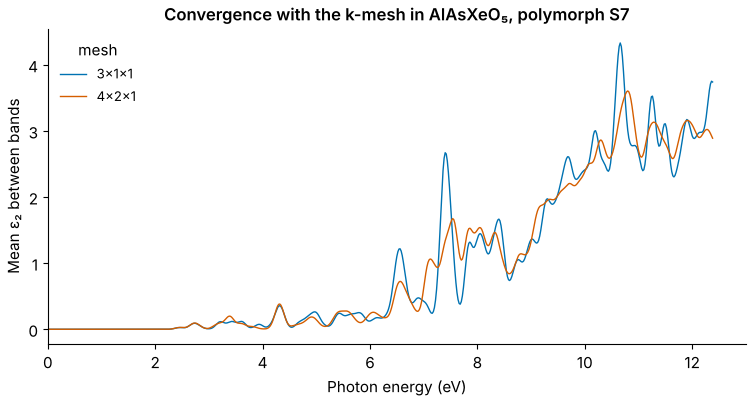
The mean ε₂ of transitions between bands on each k-mesh, as calculated, with no shift and no further smoothing.

#### The gap

The band edges were sought on the finer mesh and in a further run at the held density, at Γ and at the band edges' own points. These are VASP's levels in eV round the gap, where the edges and the least direct gap lie. The two spins have the same levels, so either stands for both.

```
 spin component 1
 k-point     2 :       0.2500    0.0000    0.0000
  band No.  band energies     occupation
    223      -1.8937      1.00000
    224      -1.8894      1.00000
    225       0.5275      0.00000
    226       0.5277      0.00000
 spin component 2
 k-point     6 :       0.5000    0.5000    0.0000
  band No.  band energies     occupation
    223      -1.9031      1.00000
    224      -1.9028      1.00000
    225       0.5021      0.00000
    226       0.5027      0.00000
 spin component 2
 k-point     1 :       0.5000    0.0000    0.0000
  band No.  band energies     occupation
    223      -1.8908      1.00000
    224      -1.8907      1.00000
    225       0.5046      0.00000
    226       0.5052      0.00000
```

So r²SCAN+rVV10 has the valence top at (0.25, 0, 0) and the conduction bottom at (0.5, 0.5, 0), and its gap is 0.5021 − (-1.8894) = 2.391 eV. The least direct gap is 2.395 eV, at (0.5, 0, 0).

A semilocal functional tends to make gaps too narrow, so the levels were calculated again in the hybrid HSE06. A gap needs fewer k-points than a spectrum does. It was run at 500 eV on a 2×2×1 mesh, with the band edges' own points added at no weight where the mesh lacks them. r²SCAN was run first with the same settings and no rVV10, to give the starting orbitals and a gap to compare with.

```
 spin component 1
 k-point     5 :       0.2500    0.0000    0.0000
  band No.  band energies     occupation
    223      -1.8865      1.00000
    224      -1.8829      1.00000
    225       0.5270      0.00000
    226       0.5283      0.00000
 spin component 2
 k-point     4 :       0.5000    0.5000    0.0000
  band No.  band energies     occupation
    223      -1.8950      1.00000
    224      -1.8946      1.00000
    225       0.5019      0.00000
    226       0.5024      0.00000
 spin component 2
 k-point     2 :       0.5000    0.0000    0.0000
  band No.  band energies     occupation
    223      -1.8842      1.00000
    224      -1.8841      1.00000
    225       0.5043      0.00000
    226       0.5048      0.00000
```

Its gap is 0.5019 − (-1.8829) = 2.385 eV, and its least direct gap among these few points 2.388 eV. The hybrid then took these settings and cycles.

```
ENCUT = 500
NBANDS = 240
ISPIN = 2
GGA = PE
LHFCALC = True
HFSCREEN = 0.20787
PRECFOCK = Fast
```

```
       N       E                     dE             d eps       ncg     rms          rms(c)
DAV:   1    -0.460390690977E+03   -0.46039E+03   -0.13860E+01  6180   0.197E+01    0.133E+01
DAV:   2    -0.460532924793E+03   -0.14223E+00   -0.11481E+00  7170   0.430E+00    0.166E+01
DAV:   3    -0.460522580361E+03    0.10344E-01   -0.55566E-02  7500   0.757E-01    0.133E+01
DAV:   4    -0.460511677050E+03    0.10903E-01   -0.51625E-03  5100   0.254E-01    0.101E+01
DAV:   5    -0.460505417309E+03    0.62597E-02   -0.22132E-03  4050   0.177E-01    0.755E+00
DAV:   6    -0.460502054082E+03    0.33632E-02   -0.16732E-03  3660   0.140E-01    0.564E+00
DAV:   7    -0.460500255788E+03    0.17983E-02   -0.76756E-04  3300   0.127E-01    0.421E+00
DAV:   8    -0.460499276012E+03    0.97978E-03   -0.64844E-04  3300   0.110E-01    0.313E+00
DAV:   9    -0.460498756985E+03    0.51903E-03   -0.43774E-04  3300   0.101E-01
   1 F= -.46049876E+03 E0= -.46049876E+03  d E =-.455682E-12  mag=     0.0000
```

These are its levels at every point that was run, in spin 1, and in spin 2 where its last digits set a gap.

```
 spin component 1
 k-point     1 :       0.0000    0.0000    0.0000
  band No.  band energies     occupation
    223      -2.4154      1.00000
    224      -2.3949      1.00000
    225       1.2661      0.00000
    226       1.2676      0.00000
 k-point     2 :       0.5000    0.0000    0.0000
  band No.  band energies     occupation
    223      -2.3822      1.00000
    224      -2.3821      1.00000
    225       1.2486      0.00000
    226       1.2494      0.00000
 k-point     3 :       0.0000    0.5000    0.0000
  band No.  band energies     occupation
    223      -2.3865      1.00000
    224      -2.3844      1.00000
    225       1.2666      0.00000
    226       1.2672      0.00000
 k-point     4 :       0.5000    0.5000    0.0000
  band No.  band energies     occupation
    223      -2.3939      1.00000
    224      -2.3936      1.00000
    225       1.2464      0.00000
    226       1.2472      0.00000
 k-point     5 :       0.2500    0.0000    0.0000
  band No.  band energies     occupation
    223      -2.3827      1.00000
    224      -2.3796      1.00000
    225       1.2700      0.00000
    226       1.2705      0.00000
 spin component 2
 k-point     2 :       0.5000    0.0000    0.0000
  band No.  band energies     occupation
    223      -2.3822      1.00000
    224      -2.3820      1.00000
    225       1.2479      0.00000
    226       1.2486      0.00000
 k-point     4 :       0.5000    0.5000    0.0000
  band No.  band energies     occupation
    223      -2.3939      1.00000
    224      -2.3936      1.00000
    225       1.2458      0.00000
    226       1.2464      0.00000
```

The valence top lies at (0.25, 0, 0) and the conduction bottom at (0.5, 0.5, 0), so the gap is 1.2458 − (-2.3796) = 3.625 eV. Among these points the least direct gap is 3.630 eV, at (0.5, 0, 0). At the same settings the hybrid thus changes the gap by +1.241 eV. Those settings, with no rVV10, a lower cutoff and fewer points, take the gap from r²SCAN+rVV10's 2.391 to 2.385 eV, which no error bar here covers. Against the gap of the spectrum's own bands, HSE06's lies 3.6254 − 2.3915 = 1.2339 eV higher. Moving all their empty levels up by that puts their least direct gap at 2.395 + 1.234 = 3.63 eV.

For an error bar both were run again on a 2×1×1 mesh. First r²SCAN, then HSE06:

```
 spin component 1
 k-point     3 :       0.2500    0.0000    0.0000
  band No.  band energies     occupation
    223      -1.8867      1.00000
    224      -1.8831      1.00000
    225       0.5292      0.00000
    226       0.5301      0.00000
 spin component 2
 k-point     2 :       0.5000    0.0000    0.0000
  band No.  band energies     occupation
    223      -1.8844      1.00000
    224      -1.8843      1.00000
    225       0.5065      0.00000
    226       0.5070      0.00000
```

```
 spin component 1
 k-point     2 :       0.5000    0.0000    0.0000
  band No.  band energies     occupation
    223      -2.3839      1.00000
    224      -2.3838      1.00000
    225       1.2494      0.00000
    226       1.2502      0.00000
 spin component 2
 k-point     2 :       0.5000    0.0000    0.0000
  band No.  band energies     occupation
    223      -2.3839      1.00000
    224      -2.3838      1.00000
    225       1.2489      0.00000
    226       1.2495      0.00000
```

Here the gaps are 0.5065 − (-1.8831) = 2.390 eV and 1.2489 − (-2.3838) = 3.633 eV, so the hybrid's change is +1.243 eV. HSE06's gaps on the two meshes differ by |3.6254 − 3.6327| = 0.0073 eV.

Heavy atoms' orbitals make up part of the band edges, so r²SCAN was also run with spinors and spin–orbit coupling, self-consistently on a 2×2×1 mesh with the band edges' own points added, and with the spins along z. Without the coupling it gave edges that are already printed above. These are the edges with it, where each level holds one electron.

```
 k-point     1 :       0.0000    0.0000    0.0000
  band No.  band energies     occupation
    445      -1.5689      1.00000
    446      -1.5689      1.00000
    447      -1.5407      1.00000
    448      -1.5406      1.00000
    449       0.5166      0.00000
    450       0.5169      0.00000
    451       0.5181      0.00000
    452       0.5185      0.00000
 k-point     4 :       0.5000    0.5000    0.0000
  band No.  band energies     occupation
    445      -1.5424      1.00000
    446      -1.5424      1.00000
    447      -1.5419      1.00000
    448      -1.5419      1.00000
    449       0.4983      0.00000
    450       0.4986      0.00000
    451       0.4990      0.00000
    452       0.4996      0.00000
```

The gap goes from 0.5019 − (-1.8829) = 2.385 eV to 0.4983 − (-1.5406) = 2.039 eV, a change of -0.346 eV. Added to HSE06's gap, that gives 3.28 eV. The spectrum below leaves the coupling out.

#### Which transitions are allowed

A transition's oscillator strength along an axis is f = ΔE |r|² / (ħ²/2m), with r the dipole between its two states, read from VASP's file WAVEDER. It is added up over degenerate levels, for one spin. ħ²/2m is 3.810 eV Å². Here and below, physical constants are CODATA's. V1 is the highest filled band and C1 the lowest empty one. Here a transition counts as allowed if f reaches 0.05 along some axis, as forbidden if it stays under 0.001, and as weak in between. These are the lowest at the points of the further run, among those from at most the 11 highest filled bands to at most the 7 lowest empty ones, with r²SCAN+rVV10's own energies.

At (0.5, 0, 0):

| ΔE (eV) | From | To | r² along x, y, z (Å²) | f along x | f along y | f along z | Kind |
| --- | --- | --- | --- | --- | --- | --- | --- |
| 2.396 | V1+2 (Xe p 98%) | C1+2 (O p 98%) | 0.0009, 0.0011, 0.0011 | 0.0006 | 0.0007 | 0.0007 | forbidden |
| 2.420 | V3+4 (Xe p 97%) | C1+2 (O p 98%) | 0.0041, 0.0006, 0.0013 | 0.0026 | 0.0004 | 0.0008 | weak |
| 2.424 | V1+2 (Xe p 98%) | C3+4 (O p 98%) | 0.0005, 0.0014, 0.0000 | 0.0003 | 0.0009 | 0.0000 | forbidden |
| 2.448 | V3+4 (Xe p 97%) | C3+4 (O p 98%) | 0.0005, 0.0002, 0.0000 | 0.0003 | 0.0001 | 0.0000 | forbidden |
| 2.486 | V5+6 (Xe p 97%) | C1+2 (O p 98%) | 0.0012, 0.0006, 0.0049 | 0.0008 | 0.0004 | 0.0032 | weak |
| 2.513 | V5+6 (Xe p 97%) | C3+4 (O p 98%) | 0.0003, 0.0004, 0.0000 | 0.0002 | 0.0003 | 0.0000 | forbidden |
| 2.647 | V7+8 (Xe p 88% and O p 11%) | C1+2 (O p 98%) | 0.0129, 0.0000, 0.0052 | 0.0090 | 0.0000 | 0.0036 | weak |
| 2.675 | V7+8 (Xe p 88% and O p 11%) | C3+4 (O p 98%) | 0.0001, 0.0003, 0.0000 | 0.0001 | 0.0002 | 0.0000 | forbidden |
| 2.676 | V9+10 (Xe p 89% and O p 10%) | C1+2 (O p 98%) | 0.0001, 0.0079, 0.0000 | 0.0001 | 0.0056 | 0.0000 | weak |
| 2.704 | V9+10 (Xe p 89% and O p 10%) | C3+4 (O p 98%) | 0.0055, 0.0000, 0.0003 | 0.0039 | 0.0000 | 0.0002 | weak |

At (0.25, 0, 0):

| ΔE (eV) | From | To | r² along x, y, z (Å²) | f along x | f along y | f along z | Kind |
| --- | --- | --- | --- | --- | --- | --- | --- |
| 2.418 | V1 (Xe p 98%) | C1+2+3+4 (O p 98%) | 0.0014, 0.0002, 0.0011 | 0.0009 | 0.0001 | 0.0007 | forbidden |
| 2.422 | V2 (Xe p 98%) | C1+2+3+4 (O p 98%) | 0.0011, 0.0001, 0.0026 | 0.0007 | 0.0001 | 0.0016 | weak |
| 2.451 | V3 (Xe p 97%) | C1+2+3+4 (O p 98%) | 0.0006, 0.0016, 0.0008 | 0.0004 | 0.0010 | 0.0005 | weak |
| 2.481 | V4 (Xe p 97%) | C1+2+3+4 (O p 98%) | 0.0001, 0.0024, 0.0006 | 0.0001 | 0.0015 | 0.0004 | weak |
| 2.514 | V5 (Xe p 97%) | C1+2+3+4 (O p 98%) | 0.0007, 0.0012, 0.0027 | 0.0004 | 0.0008 | 0.0018 | weak |
| 2.549 | V6 (Xe p 98%) | C1+2+3+4 (O p 98%) | 0.0008, 0.0012, 0.0008 | 0.0005 | 0.0008 | 0.0005 | forbidden |
| 2.661 | V7 (Xe p 88% and O p 11%) | C1+2+3+4 (O p 98%) | 0.0010, 0.0061, 0.0002 | 0.0007 | 0.0043 | 0.0001 | weak |
| 2.677 | V8 (Xe p 91%) | C1+2+3+4 (O p 98%) | 0.0017, 0.0030, 0.0028 | 0.0012 | 0.0021 | 0.0020 | weak |
| 2.711 | V9 (Xe p 88% and O p 11%) | C1+2+3+4 (O p 98%) | 0.0038, 0.0021, 0.0007 | 0.0027 | 0.0015 | 0.0005 | weak |
| 2.727 | V10+11 (Xe p 89%) | C1+2+3+4 (O p 98%) | 0.0065, 0.0043, 0.0090 | 0.0046 | 0.0031 | 0.0064 | weak |

At Γ:

| ΔE (eV) | From | To | r² along x, y, z (Å²) | f along x | f along y | f along z | Kind |
| --- | --- | --- | --- | --- | --- | --- | --- |
| 2.426 | V1 (Xe p 97%) | C1+2 (O p 98%) | 0.0000, 0.0047, 0.0000 | 0.0000 | 0.0030 | 0.0000 | weak |
| 2.447 | V2 (Xe p 98%) | C1+2 (O p 98%) | 0.0000, 0.0001, 0.0050 | 0.0000 | 0.0001 | 0.0032 | weak |
| 2.456 | V1 (Xe p 97%) | C3+4 (O p 98%) | 0.0001, 0.0000, 0.0000 | 0.0001 | 0.0000 | 0.0000 | forbidden |
| 2.457 | V3 (Xe p 98%) | C1+2 (O p 98%) | 0.0000, 0.0028, 0.0000 | 0.0000 | 0.0018 | 0.0000 | weak |
| 2.477 | V2 (Xe p 98%) | C3+4 (O p 98%) | 0.0000, 0.0000, 0.0000 | 0.0000 | 0.0000 | 0.0000 | forbidden |
| 2.487 | V3 (Xe p 98%) | C3+4 (O p 98%) | 0.0027, 0.0000, 0.0000 | 0.0017 | 0.0000 | 0.0000 | weak |
| 2.496 | V4 (Xe p 97%) | C1+2 (O p 98%) | 0.0000, 0.0000, 0.0000 | 0.0000 | 0.0000 | 0.0000 | forbidden |
| 2.526 | V4 (Xe p 97%) | C3+4 (O p 98%) | 0.0000, 0.0000, 0.0001 | 0.0000 | 0.0000 | 0.0000 | forbidden |
| 2.558 | V5 (Xe p 98%) | C1+2 (O p 98%) | 0.0000, 0.0000, 0.0000 | 0.0000 | 0.0000 | 0.0000 | forbidden |
| 2.563 | V6 (Xe p 98%) | C1+2 (O p 98%) | 0.0000, 0.0000, 0.0024 | 0.0000 | 0.0000 | 0.0016 | weak |

The lowest transition, at (0.5, 0, 0), goes from Xe p 98% to O p 98%. It is forbidden. None of the transitions listed is allowed.

#### The spectrum

These are rows of VASP's imaginary part, every 0.1 eV and then every 0.5, on the 4×2×1 mesh, from just under the gap, before any shift.

```
  frequency dependent IMAGINARY DIELECTRIC FUNCTION (independent particle, no local field effects) density-density
     E(ev)      X         Y         Z
    2.100000    0.000001    0.000001    0.000001
    2.200000    0.000150    0.000126    0.000121
    2.300000    0.004276    0.003800    0.004245
    2.400000    0.019217    0.018850    0.026290
    2.500000    0.020406    0.021799    0.036786
    2.600000    0.035121    0.035815    0.042353
    2.700000    0.074748    0.075739    0.111846
    2.800000    0.058803    0.057754    0.110962
    2.900000    0.016290    0.015608    0.040081
    3.000000    0.019230    0.013842    0.011202
    3.100000    0.091740    0.062076    0.020003
    3.200000    0.118092    0.114172    0.059521
    3.300000    0.120896    0.178593    0.131068
    3.400000    0.188395    0.247133    0.150575
    3.500000    0.085736    0.101702    0.149451
    3.600000    0.056840    0.028163    0.179298
    3.700000    0.058125    0.028060    0.083334
    3.800000    0.060483    0.038485    0.026764
    3.900000    0.030759    0.023717    0.015866
    4.000000    0.006388    0.007946    0.004658
    4.100000    0.010953    0.013163    0.029649
    4.200000    0.088701    0.091499    0.288809
    4.300000    0.250797    0.243696    0.643914
    4.400000    0.189682    0.186257    0.305889
    4.500000    0.040800    0.036866    0.088334
    4.600000    0.015449    0.017822    0.153874
    4.700000    0.058003    0.067729    0.132738
    4.800000    0.167058    0.159593    0.065291
    4.900000    0.262756    0.240275    0.050693
    5.000000    0.169403    0.185859    0.079404
    5.100000    0.059317    0.066763    0.053716
    5.200000    0.029097    0.022482    0.095485
    5.300000    0.024336    0.065634    0.343296
    5.400000    0.060352    0.113034    0.594873
    5.500000    0.155209    0.094621    0.584523
    5.600000    0.160774    0.122375    0.516207
    5.700000    0.094895    0.116593    0.320743
    5.800000    0.083187    0.071377    0.151530
    5.900000    0.145658    0.108710    0.162224
    6.000000    0.232130    0.193437    0.286474
    6.100000    0.259860    0.199922    0.286726
    6.200000    0.242193    0.161472    0.180730
    6.300000    0.193375    0.185047    0.158480
    6.400000    0.304326    0.364167    0.299881
    6.500000    0.652210    0.793799    0.455341
    6.600000    0.743087    0.806766    0.576130
    6.700000    0.649021    0.422336    0.535952
    6.800000    0.434133    0.297893    0.311603
    6.900000    0.286272    0.256384    0.278869
    7.000000    0.465220    0.932489    0.459014
    7.100000    0.798519    1.456057    0.865809
    7.200000    1.051019    0.850509    1.117035
    7.300000    1.249211    0.697425    1.034786
    7.400000    1.414690    1.237340    1.342591
    7.500000    1.281872    1.484690    2.025679
    7.600000    1.058795    1.082202    2.367969
    7.700000    0.678734    0.494736    2.003415
    7.800000    0.777792    0.920893    2.500723
    7.900000    0.845495    1.114249    2.508994
    8.000000    0.829496    0.751958    2.963117
    8.100000    1.082504    0.703742    2.629974
    8.200000    1.198615    1.048202    1.512614
    8.300000    1.203489    1.221203    1.889207
    8.400000    1.088314    1.076803    1.765199
    8.500000    0.823549    0.913331    1.195297
    8.600000    0.863475    0.936229    0.703274
    8.700000    1.137504    1.155340    0.643640
    8.800000    1.237754    1.456152    0.693906
    8.900000    1.308182    1.395742    0.691844
    9.000000    1.555311    1.556915    0.889378
    9.100000    2.134126    1.915855    1.177938
    9.200000    2.071759    2.061066    1.514541
    9.300000    1.906500    1.987923    1.893222
    9.400000    1.990715    1.995840    1.873803
    9.500000    2.124644    2.242294    1.750167
    9.600000    1.955100    2.039824    2.346093
    9.700000    1.713206    1.795938    3.099134
    9.800000    1.623863    1.674854    3.251625
    9.900000    1.752878    1.624749    3.361733
   10.000000    2.012813    1.800899    3.356069
   10.100000    2.241220    2.061427    3.190993
   10.200000    2.228861    2.424032    3.245961
   10.300000    2.490138    2.532093    3.561320
   10.400000    2.477525    2.417027    3.109756
   10.500000    2.712433    2.487214    2.692231
   10.600000    2.966096    2.793716    3.226176
   10.700000    3.349877    3.233811    3.559501
   10.800000    3.559941    3.449283    3.735512
   10.900000    3.092083    3.135113    3.609744
   11.000000    2.460990    2.813538    2.877731
   11.100000    2.585748    2.910020    2.579715
   11.200000    3.153426    3.109768    2.820326
   11.300000    3.416505    2.945675    3.017672
   11.400000    3.280343    3.091770    2.599716
   11.500000    2.845462    3.136349    2.428363
   11.600000    2.498713    2.628589    2.693999
   11.700000    2.464151    2.748158    2.888093
   11.800000    2.880975    3.174998    3.036372
   11.900000    3.023362    3.177573    3.235932
   12.000000    2.773551    2.650215    3.854366
   12.100000    2.624471    2.429571    3.714249
   12.200000    2.664497    2.551994    3.653428
   12.300000    2.599470    2.506505    3.935092
   12.500000    2.703253    2.679681    3.104588
   13.000000    2.347448    2.259516    1.975682
   13.500000    2.524562    2.265301    1.771100
   14.000000    2.435076    2.301178    1.891833
   14.500000    1.966202    1.972439    1.497267
   15.000000    1.411924    1.574757    1.199154
   15.500000    1.996013    1.859830    1.119434
   16.000000    1.377072    1.229230    0.854056
   16.500000    0.994050    0.826149    2.077773
   17.000000    0.895979    0.896972    2.249483
   17.500000    0.977450    1.054186    1.416664
   18.000000    1.026286    0.984596    1.143080
   18.500000    1.036754    1.029656    0.908832
   19.000000    0.926255    0.955715    1.037518
   19.500000    0.852408    0.930240    1.197071
   20.000000    0.821713    0.821099    0.905740
   20.500000    0.588304    0.540395    0.546187
   21.000000    0.530644    0.578715    0.428108
   21.500000    0.569783    0.585920    0.519400
   22.000000    0.639052    0.588269    0.496829
   22.500000    0.563356    0.598257    0.456351
   23.000000    0.580465    0.560511    0.457090
   23.500000    0.406490    0.417994    0.420075
```

Every transition under 30 eV was moved up by the 1.234 eV that brings the gap to HSE06's, with its dipole kept, and ε₁ was found again. That takes the mean static permittivity from 2.39 to 2.25, with principal values from 2.20 to 2.34.

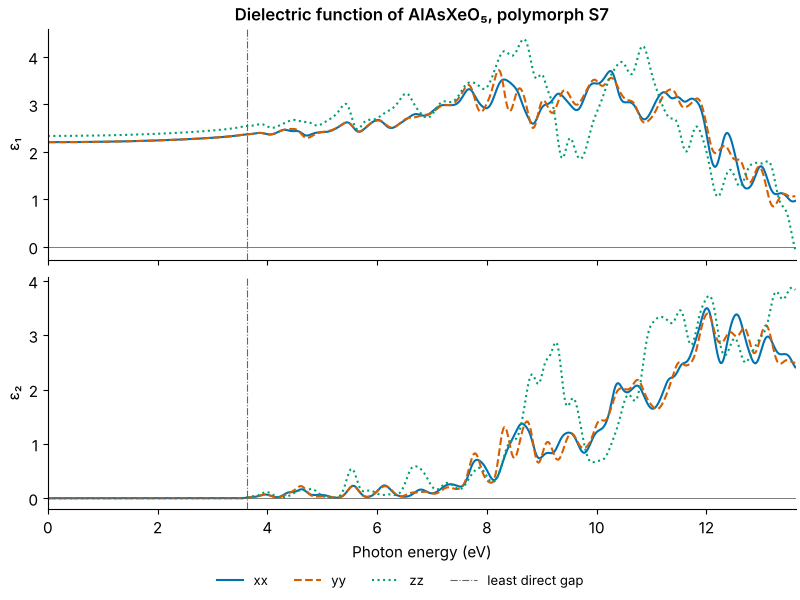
The real (top) and imaginary (bottom) diagonal parts of the dielectric tensor from independent transitions in r²SCAN+rVV10, moved up by 1.23 eV to HSE06's gap, smoothed by 0.05 eV.

The table gives the tensor that results, in the axes above, each value as a mean over 0.02 eV. The complex index is n + ik = √ε, the absorption coefficient is α = 4πk/λ, and the reflectance face on is |(√ε − 1)/(√ε + 1)|². In the table n, k and α are those of the mean of the tensor's diagonal, and R is the mean over its three principal polarisations.

| Energy (eV) | ε₁ xx | ε₁ yy | ε₁ zz | ε₁ xy | ε₁ xz | ε₁ yz | ε₂ xx | ε₂ yy | ε₂ zz | ε₂ xy | ε₂ xz | ε₂ yz | n | k | α (1/µm) | R (%) |
| --- | --- | --- | --- | --- | --- | --- | --- | --- | --- | --- | --- | --- | --- | --- | --- | --- |
| 0.0 | 2.20 | 2.20 | 2.34 | 0.00 | 0.00 | 0.00 | 0.00 | 0.00 | 0.00 | 0.00 | 0.00 | 0.00 | 1.499 | 0.000 | 0.00 | 4.0 |
| 0.5 | 2.21 | 2.21 | 2.34 | 0.00 | 0.00 | 0.00 | 0.00 | 0.00 | 0.00 | 0.00 | 0.00 | 0.00 | 1.500 | 0.000 | 0.00 | 4.0 |
| 1.0 | 2.21 | 2.21 | 2.35 | 0.00 | 0.00 | 0.00 | 0.00 | 0.00 | 0.00 | 0.00 | 0.00 | 0.00 | 1.502 | 0.000 | 0.00 | 4.0 |
| 1.5 | 2.22 | 2.22 | 2.36 | 0.00 | 0.00 | 0.00 | 0.00 | 0.00 | 0.00 | 0.00 | 0.00 | 0.00 | 1.506 | 0.000 | 0.00 | 4.1 |
| 2.0 | 2.24 | 2.24 | 2.38 | 0.00 | 0.00 | 0.00 | 0.00 | 0.00 | 0.00 | 0.00 | 0.00 | 0.00 | 1.512 | 0.000 | 0.00 | 4.2 |
| 2.5 | 2.26 | 2.26 | 2.41 | 0.00 | 0.00 | 0.00 | 0.00 | 0.00 | 0.00 | 0.00 | 0.00 | 0.00 | 1.521 | 0.000 | 0.00 | 4.3 |
| 2.7 | 2.28 | 2.28 | 2.42 | 0.00 | 0.00 | 0.00 | 0.00 | 0.00 | 0.00 | 0.00 | 0.00 | 0.00 | 1.525 | 0.000 | 0.00 | 4.3 |
| 2.8 | 2.28 | 2.28 | 2.43 | 0.00 | 0.00 | 0.00 | 0.00 | 0.00 | 0.00 | 0.00 | 0.00 | 0.00 | 1.527 | 0.000 | 0.00 | 4.4 |
| 2.9 | 2.29 | 2.29 | 2.44 | 0.00 | 0.00 | 0.00 | 0.00 | 0.00 | 0.00 | 0.00 | 0.00 | 0.00 | 1.530 | 0.000 | 0.00 | 4.4 |
| 3.0 | 2.30 | 2.30 | 2.45 | 0.00 | 0.00 | 0.00 | 0.00 | 0.00 | 0.00 | 0.00 | 0.00 | 0.00 | 1.532 | 0.000 | 0.00 | 4.4 |
| 3.1 | 2.30 | 2.30 | 2.46 | 0.00 | 0.00 | 0.00 | 0.00 | 0.00 | 0.00 | 0.00 | 0.00 | 0.00 | 1.535 | 0.000 | 0.00 | 4.5 |
| 3.2 | 2.31 | 2.31 | 2.47 | 0.00 | 0.00 | 0.00 | 0.00 | 0.00 | 0.00 | 0.00 | 0.00 | 0.00 | 1.538 | 0.000 | 0.00 | 4.5 |
| 3.3 | 2.32 | 2.32 | 2.48 | 0.00 | 0.00 | 0.00 | 0.00 | 0.00 | 0.00 | 0.00 | 0.00 | 0.00 | 1.542 | 0.000 | 0.00 | 4.5 |
| 3.4 | 2.34 | 2.34 | 2.50 | 0.00 | 0.00 | 0.00 | 0.00 | 0.00 | 0.00 | 0.00 | 0.00 | 0.00 | 1.546 | 0.000 | 0.00 | 4.6 |
| 3.5 | 2.35 | 2.35 | 2.52 | 0.00 | 0.00 | 0.00 | 0.00 | 0.00 | 0.00 | 0.00 | 0.00 | 0.00 | 1.552 | 0.000 | 0.00 | 4.7 |
| 3.6 | 2.37 | 2.37 | 2.55 | 0.00 | 0.00 | 0.00 | 0.00 | 0.00 | 0.00 | 0.00 | 0.00 | 0.00 | 1.558 | 0.000 | 0.00 | 4.8 |
| 3.7 | 2.37 | 2.37 | 2.55 | 0.00 | 0.00 | 0.00 | 0.02 | 0.02 | 0.04 | 0.00 | 0.00 | 0.00 | 1.559 | 0.009 | 0.33 | 4.8 |
| 3.8 | 2.39 | 2.39 | 2.57 | 0.00 | 0.00 | 0.00 | 0.03 | 0.03 | 0.03 | 0.00 | 0.00 | 0.00 | 1.566 | 0.009 | 0.35 | 4.9 |
| 3.9 | 2.40 | 2.40 | 2.60 | 0.00 | 0.00 | 0.00 | 0.06 | 0.06 | 0.09 | 0.00 | 0.00 | 0.00 | 1.571 | 0.023 | 0.90 | 4.9 |
| 4.0 | 2.37 | 2.36 | 2.53 | 0.00 | 0.00 | 0.00 | 0.07 | 0.07 | 0.13 | 0.00 | 0.00 | 0.00 | 1.556 | 0.029 | 1.17 | 4.7 |
| 4.1 | 2.37 | 2.37 | 2.50 | 0.00 | 0.00 | 0.00 | 0.03 | 0.03 | 0.06 | 0.00 | 0.00 | 0.00 | 1.552 | 0.013 | 0.53 | 4.7 |
| 4.2 | 2.42 | 2.42 | 2.54 | 0.00 | 0.00 | 0.00 | 0.01 | 0.01 | 0.02 | 0.00 | 0.00 | 0.00 | 1.569 | 0.004 | 0.17 | 4.9 |
| 4.3 | 2.47 | 2.47 | 2.60 | 0.00 | 0.00 | 0.00 | 0.06 | 0.04 | 0.01 | 0.00 | 0.00 | 0.00 | 1.586 | 0.013 | 0.56 | 5.1 |
| 4.4 | 2.44 | 2.48 | 2.65 | 0.00 | 0.00 | 0.00 | 0.12 | 0.10 | 0.04 | 0.00 | 0.00 | 0.00 | 1.590 | 0.027 | 1.22 | 5.2 |
| 4.5 | 2.44 | 2.49 | 2.68 | 0.00 | 0.00 | 0.00 | 0.10 | 0.15 | 0.11 | 0.00 | 0.00 | 0.00 | 1.593 | 0.037 | 1.70 | 5.2 |
| 4.6 | 2.43 | 2.41 | 2.64 | 0.00 | 0.00 | 0.00 | 0.18 | 0.25 | 0.15 | 0.00 | 0.00 | 0.00 | 1.581 | 0.062 | 2.87 | 5.1 |
| 4.7 | 2.32 | 2.27 | 2.63 | 0.00 | 0.00 | -0.01 | 0.13 | 0.16 | 0.14 | 0.00 | 0.00 | 0.00 | 1.552 | 0.045 | 2.17 | 4.7 |
| 4.8 | 2.37 | 2.32 | 2.61 | 0.00 | 0.00 | 0.00 | 0.05 | 0.04 | 0.18 | 0.00 | 0.00 | -0.01 | 1.561 | 0.029 | 1.41 | 4.8 |
| 4.9 | 2.41 | 2.39 | 2.54 | 0.00 | 0.00 | 0.01 | 0.06 | 0.03 | 0.12 | 0.00 | 0.00 | 0.00 | 1.563 | 0.023 | 1.13 | 4.8 |
| 5.0 | 2.42 | 2.42 | 2.59 | 0.00 | 0.00 | 0.00 | 0.06 | 0.04 | 0.03 | 0.00 | 0.00 | 0.01 | 1.574 | 0.014 | 0.71 | 5.0 |
| 5.1 | 2.42 | 2.43 | 2.66 | 0.00 | 0.00 | 0.00 | 0.04 | 0.03 | 0.02 | 0.00 | 0.00 | 0.00 | 1.582 | 0.010 | 0.51 | 5.1 |
| 5.2 | 2.46 | 2.47 | 2.73 | 0.00 | 0.00 | 0.00 | 0.01 | 0.01 | 0.01 | 0.00 | 0.00 | 0.00 | 1.598 | 0.003 | 0.16 | 5.3 |
| 5.3 | 2.52 | 2.53 | 2.85 | 0.00 | 0.00 | 0.00 | 0.01 | 0.01 | 0.01 | 0.00 | 0.00 | 0.00 | 1.623 | 0.003 | 0.14 | 5.6 |
| 5.4 | 2.61 | 2.61 | 3.04 | 0.00 | 0.00 | 0.00 | 0.05 | 0.05 | 0.15 | 0.00 | 0.00 | 0.00 | 1.660 | 0.026 | 1.40 | 6.2 |
| 5.5 | 2.63 | 2.62 | 2.93 | 0.00 | 0.00 | 0.00 | 0.20 | 0.20 | 0.57 | 0.00 | 0.00 | 0.00 | 1.654 | 0.098 | 5.45 | 6.2 |
| 5.6 | 2.45 | 2.45 | 2.45 | 0.00 | 0.00 | 0.00 | 0.24 | 0.24 | 0.47 | 0.00 | 0.00 | -0.01 | 1.568 | 0.101 | 5.73 | 5.1 |
| 5.7 | 2.41 | 2.41 | 2.52 | 0.00 | 0.00 | 0.00 | 0.08 | 0.08 | 0.12 | 0.00 | 0.00 | 0.00 | 1.565 | 0.029 | 1.67 | 4.9 |
| 5.8 | 2.52 | 2.52 | 2.68 | 0.00 | 0.00 | 0.00 | 0.01 | 0.01 | 0.13 | 0.00 | 0.00 | 0.00 | 1.605 | 0.017 | 0.99 | 5.4 |
| 5.9 | 2.62 | 2.62 | 2.67 | 0.00 | 0.00 | 0.00 | 0.04 | 0.04 | 0.15 | 0.00 | 0.00 | 0.00 | 1.624 | 0.023 | 1.39 | 5.7 |
| 6.0 | 2.68 | 2.67 | 2.70 | 0.00 | 0.00 | 0.00 | 0.12 | 0.13 | 0.08 | 0.00 | 0.00 | 0.00 | 1.639 | 0.034 | 2.04 | 5.9 |
| 6.1 | 2.64 | 2.64 | 2.79 | 0.00 | 0.00 | 0.00 | 0.25 | 0.22 | 0.05 | 0.00 | 0.00 | 0.00 | 1.640 | 0.053 | 3.26 | 5.9 |
| 6.2 | 2.50 | 2.53 | 2.86 | 0.00 | 0.00 | 0.00 | 0.21 | 0.22 | 0.08 | 0.00 | 0.00 | 0.00 | 1.623 | 0.052 | 3.28 | 5.7 |
| 6.3 | 2.50 | 2.50 | 2.92 | 0.00 | 0.00 | 0.00 | 0.09 | 0.11 | 0.06 | 0.00 | 0.00 | 0.00 | 1.625 | 0.026 | 1.67 | 5.7 |
| 6.4 | 2.59 | 2.59 | 3.07 | 0.00 | 0.00 | 0.00 | 0.03 | 0.03 | 0.07 | 0.00 | 0.00 | 0.00 | 1.657 | 0.013 | 0.85 | 6.1 |
| 6.5 | 2.66 | 2.69 | 3.25 | 0.00 | 0.00 | 0.01 | 0.02 | 0.04 | 0.23 | 0.00 | 0.00 | 0.00 | 1.693 | 0.029 | 1.92 | 6.6 |
| 6.6 | 2.75 | 2.72 | 3.18 | 0.00 | 0.00 | 0.00 | 0.04 | 0.10 | 0.54 | 0.00 | 0.00 | 0.01 | 1.700 | 0.067 | 4.50 | 6.8 |
| 6.7 | 2.81 | 2.72 | 2.94 | 0.00 | 0.00 | 0.00 | 0.12 | 0.10 | 0.60 | 0.00 | 0.00 | 0.00 | 1.682 | 0.082 | 5.54 | 6.6 |
| 6.8 | 2.77 | 2.77 | 2.81 | 0.00 | 0.00 | 0.00 | 0.17 | 0.11 | 0.54 | 0.00 | 0.00 | 0.00 | 1.670 | 0.082 | 5.69 | 6.4 |
| 6.9 | 2.76 | 2.78 | 2.69 | 0.00 | 0.00 | 0.00 | 0.12 | 0.13 | 0.40 | 0.00 | 0.00 | 0.00 | 1.658 | 0.065 | 4.53 | 6.2 |
| 7.0 | 2.84 | 2.81 | 2.77 | 0.00 | 0.00 | 0.00 | 0.08 | 0.08 | 0.20 | 0.00 | 0.00 | 0.00 | 1.676 | 0.036 | 2.54 | 6.4 |
| 7.1 | 2.95 | 2.92 | 2.96 | 0.00 | 0.00 | 0.00 | 0.12 | 0.08 | 0.14 | 0.00 | 0.00 | 0.00 | 1.716 | 0.034 | 2.41 | 7.0 |
| 7.2 | 2.99 | 2.99 | 3.08 | 0.00 | 0.00 | 0.00 | 0.21 | 0.17 | 0.25 | 0.00 | 0.00 | 0.00 | 1.739 | 0.059 | 4.33 | 7.3 |
| 7.3 | 2.98 | 2.98 | 3.05 | 0.00 | 0.00 | 0.00 | 0.26 | 0.21 | 0.30 | 0.00 | 0.00 | -0.01 | 1.734 | 0.074 | 5.48 | 7.3 |
| 7.4 | 2.98 | 3.01 | 3.06 | 0.00 | 0.00 | 0.01 | 0.25 | 0.17 | 0.22 | 0.00 | 0.00 | 0.00 | 1.738 | 0.062 | 4.62 | 7.3 |
| 7.5 | 3.05 | 3.15 | 3.21 | 0.00 | 0.00 | 0.00 | 0.20 | 0.17 | 0.15 | 0.00 | 0.00 | 0.00 | 1.771 | 0.049 | 3.75 | 7.8 |
| 7.6 | 3.25 | 3.35 | 3.41 | 0.00 | 0.00 | 0.00 | 0.24 | 0.26 | 0.22 | 0.00 | 0.00 | 0.00 | 1.828 | 0.066 | 5.06 | 8.6 |
| 7.7 | 3.36 | 3.46 | 3.47 | 0.00 | 0.00 | 0.00 | 0.55 | 0.67 | 0.42 | 0.00 | 0.00 | 0.01 | 1.857 | 0.147 | 11.46 | 9.3 |
| 7.8 | 3.13 | 3.00 | 3.45 | 0.00 | 0.00 | -0.01 | 0.74 | 0.90 | 0.53 | 0.00 | 0.00 | 0.00 | 1.798 | 0.201 | 15.89 | 8.7 |
| 7.9 | 2.97 | 2.78 | 3.33 | 0.00 | 0.00 | -0.01 | 0.67 | 0.52 | 0.58 | 0.00 | 0.00 | -0.01 | 1.748 | 0.168 | 13.47 | 7.8 |
| 8.0 | 2.89 | 3.02 | 3.32 | 0.00 | 0.00 | 0.00 | 0.53 | 0.32 | 0.39 | 0.00 | 0.00 | -0.01 | 1.758 | 0.117 | 9.47 | 7.7 |
| 8.1 | 3.05 | 3.30 | 3.58 | 0.00 | 0.00 | 0.01 | 0.31 | 0.24 | 0.28 | 0.00 | 0.00 | 0.00 | 1.821 | 0.076 | 6.26 | 8.5 |
| 8.2 | 3.40 | 3.84 | 3.92 | 0.00 | 0.00 | 0.01 | 0.37 | 0.60 | 0.37 | 0.00 | 0.00 | 0.00 | 1.932 | 0.115 | 9.57 | 10.2 |
| 8.3 | 3.55 | 3.44 | 4.16 | 0.00 | 0.00 | 0.01 | 0.72 | 1.45 | 0.73 | 0.00 | 0.00 | 0.02 | 1.943 | 0.248 | 20.88 | 11.0 |
| 8.4 | 3.49 | 2.73 | 4.05 | 0.00 | 0.00 | -0.01 | 0.96 | 1.08 | 1.06 | 0.00 | 0.00 | 0.02 | 1.871 | 0.276 | 23.49 | 10.0 |
| 8.5 | 3.38 | 3.09 | 4.01 | 0.00 | 0.00 | -0.03 | 1.15 | 0.62 | 1.06 | 0.00 | 0.00 | 0.01 | 1.885 | 0.249 | 21.45 | 10.1 |
| 8.6 | 3.19 | 3.43 | 4.29 | 0.00 | 0.00 | -0.03 | 1.40 | 1.06 | 1.20 | 0.00 | 0.00 | -0.02 | 1.933 | 0.315 | 27.48 | 11.2 |
| 8.7 | 2.84 | 3.11 | 4.43 | 0.00 | 0.00 | 0.00 | 1.33 | 1.43 | 1.78 | 0.00 | 0.00 | -0.03 | 1.902 | 0.398 | 35.08 | 11.2 |
| 8.8 | 2.59 | 2.49 | 3.94 | 0.00 | 0.00 | 0.01 | 1.20 | 1.35 | 2.38 | 0.00 | 0.00 | -0.01 | 1.794 | 0.458 | 40.84 | 10.3 |
| 8.9 | 2.64 | 2.57 | 3.41 | 0.00 | 0.00 | -0.02 | 0.73 | 0.59 | 2.09 | 0.00 | 0.00 | -0.04 | 1.727 | 0.328 | 29.63 | 8.5 |
| 9.0 | 2.97 | 3.16 | 3.78 | 0.00 | 0.00 | 0.09 | 0.75 | 0.76 | 2.22 | 0.00 | 0.00 | -0.09 | 1.848 | 0.337 | 30.71 | 10.2 |
| 9.1 | 3.00 | 2.97 | 3.25 | 0.00 | 0.00 | 0.14 | 0.86 | 1.12 | 2.60 | 0.00 | 0.00 | 0.08 | 1.803 | 0.423 | 38.97 | 10.5 |
| 9.2 | 3.08 | 2.75 | 3.14 | 0.00 | 0.01 | 0.02 | 0.80 | 0.86 | 2.74 | 0.00 | 0.00 | 0.13 | 1.777 | 0.413 | 38.48 | 10.2 |
| 9.3 | 3.27 | 3.07 | 2.13 | 0.00 | 0.00 | -0.06 | 0.99 | 0.64 | 2.95 | 0.01 | 0.01 | 0.14 | 1.737 | 0.440 | 41.46 | 11.0 |
| 9.4 | 3.15 | 3.35 | 1.75 | -0.02 | -0.02 | -0.18 | 1.18 | 0.92 | 1.80 | 0.01 | 0.00 | 0.04 | 1.701 | 0.382 | 36.43 | 9.4 |
| 9.5 | 3.02 | 3.22 | 2.43 | -0.01 | 0.01 | -0.10 | 1.22 | 1.21 | 1.69 | -0.03 | -0.01 | -0.11 | 1.745 | 0.393 | 37.87 | 9.4 |
| 9.6 | 2.87 | 2.96 | 2.04 | 0.03 | 0.00 | 0.01 | 1.14 | 1.16 | 1.91 | -0.01 | 0.01 | -0.08 | 1.674 | 0.420 | 40.87 | 9.1 |
| 9.7 | 2.90 | 3.03 | 1.80 | 0.01 | -0.01 | 0.03 | 0.89 | 0.93 | 1.39 | 0.00 | -0.01 | -0.04 | 1.638 | 0.326 | 32.05 | 7.7 |
| 9.8 | 3.23 | 3.27 | 2.01 | 0.03 | 0.00 | 0.00 | 0.81 | 0.92 | 0.83 | 0.02 | 0.00 | 0.00 | 1.703 | 0.250 | 24.84 | 7.6 |
| 9.9 | 3.45 | 3.49 | 2.51 | -0.05 | -0.01 | -0.02 | 1.04 | 1.05 | 0.63 | 0.05 | -0.01 | -0.05 | 1.794 | 0.253 | 25.39 | 8.8 |
| 10.0 | 3.42 | 3.53 | 2.83 | -0.06 | 0.02 | 0.04 | 1.24 | 1.40 | 0.69 | -0.05 | -0.03 | -0.08 | 1.832 | 0.304 | 30.78 | 9.7 |
| 10.1 | 3.48 | 3.33 | 3.10 | 0.05 | 0.05 | 0.10 | 1.26 | 1.44 | 0.68 | -0.06 | 0.01 | 0.00 | 1.844 | 0.306 | 31.33 | 9.9 |
| 10.2 | 3.67 | 3.52 | 3.47 | 0.03 | 0.02 | 0.04 | 1.42 | 1.44 | 0.81 | 0.04 | 0.04 | 0.06 | 1.912 | 0.320 | 33.07 | 10.9 |
| 10.3 | 3.73 | 3.58 | 3.70 | -0.01 | -0.02 | 0.00 | 1.94 | 1.79 | 1.09 | 0.00 | 0.06 | 0.04 | 1.959 | 0.410 | 42.81 | 12.3 |
| 10.4 | 3.18 | 3.32 | 3.88 | 0.02 | -0.07 | -0.02 | 2.18 | 2.04 | 1.36 | 0.01 | 0.00 | 0.00 | 1.922 | 0.484 | 51.01 | 12.6 |
| 10.5 | 3.03 | 3.12 | 3.89 | 0.00 | 0.00 | 0.05 | 1.94 | 2.01 | 1.80 | 0.06 | -0.06 | -0.01 | 1.898 | 0.505 | 53.73 | 12.3 |
| 10.6 | 3.06 | 3.08 | 3.60 | -0.07 | 0.03 | 0.02 | 1.95 | 1.99 | 1.96 | 0.01 | 0.01 | 0.09 | 1.876 | 0.524 | 56.27 | 12.2 |
| 10.7 | 2.98 | 3.03 | 3.72 | -0.02 | -0.02 | -0.08 | 2.08 | 2.17 | 1.71 | -0.04 | 0.02 | 0.03 | 1.878 | 0.529 | 57.40 | 12.4 |
| 10.8 | 2.72 | 2.65 | 4.26 | -0.03 | -0.05 | -0.03 | 2.05 | 2.16 | 2.08 | -0.02 | -0.02 | -0.04 | 1.877 | 0.558 | 61.13 | 12.8 |
| 10.9 | 2.67 | 2.61 | 4.18 | 0.01 | 0.01 | 0.04 | 1.78 | 1.85 | 2.90 | -0.08 | -0.08 | 0.00 | 1.868 | 0.583 | 64.37 | 12.6 |
| 11.0 | 2.86 | 2.71 | 3.61 | 0.08 | 0.06 | -0.02 | 1.62 | 1.71 | 3.23 | -0.01 | 0.00 | 0.02 | 1.847 | 0.592 | 66.01 | 12.5 |
| 11.1 | 3.12 | 2.91 | 3.30 | 0.03 | 0.03 | 0.04 | 1.69 | 1.61 | 3.33 | 0.02 | 0.00 | 0.00 | 1.861 | 0.594 | 66.80 | 12.8 |
| 11.2 | 3.28 | 3.17 | 2.96 | 0.05 | 0.04 | -0.03 | 1.91 | 1.73 | 3.33 | 0.02 | 0.03 | 0.10 | 1.876 | 0.620 | 70.34 | 13.5 |
| 11.3 | 3.20 | 3.31 | 2.72 | 0.01 | 0.00 | -0.13 | 2.22 | 1.97 | 3.28 | 0.09 | 0.06 | -0.03 | 1.875 | 0.664 | 76.09 | 14.1 |
| 11.4 | 3.10 | 3.33 | 2.72 | -0.07 | -0.06 | -0.03 | 2.20 | 2.29 | 3.18 | 0.05 | 0.01 | -0.12 | 1.875 | 0.681 | 78.67 | 14.2 |
| 11.5 | 3.19 | 3.05 | 2.55 | -0.06 | 0.00 | 0.07 | 2.41 | 2.56 | 3.52 | -0.02 | -0.06 | -0.07 | 1.871 | 0.756 | 88.11 | 15.3 |
| 11.6 | 3.01 | 2.91 | 1.94 | -0.03 | 0.07 | 0.08 | 2.49 | 2.42 | 3.32 | -0.05 | -0.01 | -0.05 | 1.791 | 0.766 | 90.07 | 14.9 |
| 11.7 | 3.14 | 2.99 | 2.12 | 0.04 | 0.04 | 0.16 | 2.58 | 2.47 | 2.72 | -0.05 | 0.09 | 0.05 | 1.807 | 0.717 | 85.02 | 14.1 |
| 11.8 | 3.09 | 3.14 | 2.62 | 0.05 | -0.07 | 0.02 | 2.89 | 2.62 | 3.00 | 0.04 | 0.07 | 0.23 | 1.876 | 0.756 | 90.40 | 15.2 |
| 11.9 | 2.95 | 3.08 | 2.39 | -0.05 | -0.06 | -0.25 | 3.25 | 3.13 | 3.50 | 0.05 | 0.00 | 0.12 | 1.889 | 0.871 | 105.09 | 17.2 |
| 12.0 | 2.41 | 2.60 | 2.05 | -0.04 | -0.11 | -0.19 | 3.57 | 3.45 | 3.69 | -0.07 | 0.00 | -0.26 | 1.821 | 0.981 | 119.28 | 18.4 |
| 12.1 | 1.71 | 1.99 | 1.42 | 0.05 | -0.05 | 0.20 | 3.29 | 3.28 | 3.75 | -0.01 | -0.18 | -0.18 | 1.666 | 1.033 | 126.69 | 18.5 |
| 12.2 | 1.67 | 1.98 | 0.95 | 0.00 | 0.13 | 0.15 | 2.60 | 2.86 | 3.12 | 0.01 | -0.08 | 0.07 | 1.546 | 0.925 | 114.43 | 16.1 |
| 12.3 | 2.26 | 2.14 | 1.28 | 0.00 | 0.07 | 0.02 | 2.41 | 2.84 | 2.58 | 0.00 | 0.04 | 0.09 | 1.600 | 0.816 | 101.74 | 14.1 |
| 12.4 | 2.46 | 2.08 | 1.66 | 0.01 | 0.04 | 0.01 | 3.01 | 3.08 | 2.69 | 0.00 | 0.03 | 0.07 | 1.681 | 0.872 | 109.56 | 15.5 |
| 12.5 | 2.07 | 1.80 | 1.55 | 0.01 | 0.02 | -0.08 | 3.37 | 3.01 | 3.01 | 0.01 | 0.04 | 0.08 | 1.646 | 0.950 | 120.34 | 16.7 |
| 12.6 | 1.49 | 1.89 | 1.19 | -0.01 | -0.01 | -0.06 | 3.39 | 2.97 | 2.79 | 0.00 | 0.03 | -0.06 | 1.570 | 0.972 | 124.09 | 16.9 |
| 12.7 | 1.21 | 1.58 | 1.46 | 0.02 | 0.00 | 0.04 | 2.94 | 3.22 | 2.42 | -0.01 | 0.03 | 0.02 | 1.519 | 0.942 | 121.27 | 16.0 |
| 12.8 | 1.23 | 1.26 | 1.75 | -0.01 | -0.02 | -0.05 | 2.63 | 2.80 | 2.64 | 0.03 | 0.04 | 0.04 | 1.492 | 0.901 | 116.91 | 15.1 |
| 12.9 | 1.53 | 1.65 | 1.78 | -0.02 | -0.04 | -0.08 | 2.41 | 2.61 | 2.80 | -0.01 | 0.03 | 0.02 | 1.539 | 0.847 | 110.73 | 14.1 |
| 13.0 | 1.77 | 1.71 | 1.74 | 0.01 | -0.08 | -0.14 | 2.73 | 3.04 | 3.00 | -0.04 | 0.01 | -0.08 | 1.603 | 0.912 | 120.14 | 15.7 |
| 13.1 | 1.47 | 1.21 | 1.82 | 0.05 | -0.07 | 0.01 | 3.03 | 3.26 | 3.11 | 0.00 | -0.09 | -0.26 | 1.577 | 0.994 | 131.91 | 17.3 |
| 13.2 | 1.12 | 0.78 | 1.73 | 0.02 | 0.04 | 0.27 | 2.87 | 2.83 | 3.69 | 0.04 | -0.11 | -0.10 | 1.510 | 1.037 | 138.69 | 18.3 |
| 13.3 | 1.11 | 0.97 | 1.01 | -0.02 | 0.09 | 0.19 | 2.64 | 2.45 | 3.84 | 0.05 | -0.03 | 0.18 | 1.446 | 1.029 | 138.77 | 17.7 |
| 13.4 | 1.14 | 1.16 | 0.86 | -0.05 | 0.07 | -0.06 | 2.66 | 2.51 | 3.59 | 0.00 | 0.02 | 0.23 | 1.441 | 1.012 | 137.50 | 17.3 |
| 13.5 | 1.01 | 1.05 | 0.63 | -0.02 | 0.04 | -0.18 | 2.65 | 2.55 | 3.86 | -0.02 | 0.05 | 0.03 | 1.423 | 1.062 | 145.28 | 18.5 |
| 13.6 | 0.94 | 1.07 | -0.06 | -0.01 | 0.01 | -0.09 | 2.40 | 2.48 | 3.86 | -0.04 | 0.05 | -0.14 | 1.348 | 1.081 | 149.02 | 19.1 |
| 14.0 | 0.96 | 0.97 | -0.28 | -0.02 | 0.00 | 0.05 | 1.78 | 1.72 | 1.49 | 0.03 | 0.02 | 0.03 | 1.073 | 0.775 | 109.91 | 14.6 |
| 14.5 | 1.16 | 0.86 | 0.49 | -0.02 | 0.00 | -0.03 | 3.22 | 3.27 | 1.89 | 0.03 | -0.02 | -0.04 | 1.370 | 1.020 | 149.85 | 17.8 |
| 15.0 | 0.40 | 0.26 | 0.55 | -0.04 | -0.01 | 0.02 | 2.36 | 2.49 | 1.89 | -0.03 | 0.00 | 0.10 | 1.159 | 0.969 | 147.32 | 17.1 |
| 15.5 | -0.06 | 0.20 | -0.13 | 0.04 | -0.01 | -0.02 | 1.93 | 2.24 | 1.33 | -0.02 | -0.02 | 0.03 | 0.959 | 0.956 | 150.14 | 19.8 |
| 16.0 | 0.04 | -0.05 | 0.34 | 0.02 | -0.02 | 0.05 | 1.87 | 2.07 | 1.08 | -0.01 | -0.01 | 0.00 | 0.946 | 0.885 | 143.59 | 16.9 |
| 16.5 | 0.12 | 0.25 | 0.42 | -0.03 | -0.04 | -0.04 | 1.54 | 1.56 | 1.08 | 0.03 | 0.01 | 0.04 | 0.918 | 0.761 | 127.25 | 13.7 |
| 17.0 | -0.09 | 0.06 | 0.64 | -0.03 | 0.01 | -0.03 | 1.12 | 1.31 | 1.02 | 0.01 | -0.01 | -0.05 | 0.829 | 0.693 | 119.45 | 14.2 |
| 17.5 | 0.04 | 0.11 | 1.34 | 0.00 | 0.00 | 0.02 | 0.93 | 1.01 | 1.48 | -0.02 | -0.01 | 0.03 | 0.934 | 0.609 | 108.04 | 12.7 |
| 18.0 | 0.21 | 0.25 | 0.99 | 0.00 | -0.01 | -0.08 | 0.98 | 1.02 | 1.57 | 0.00 | -0.02 | 0.00 | 0.941 | 0.634 | 115.64 | 11.2 |
| 18.5 | 0.41 | 0.49 | -0.10 | -0.01 | -0.04 | 0.03 | 0.97 | 0.96 | 1.67 | 0.00 | 0.00 | 0.01 | 0.866 | 0.693 | 130.00 | 12.4 |
| 19.0 | 0.41 | 0.44 | 0.03 | -0.01 | -0.01 | 0.01 | 0.98 | 0.93 | 1.10 | 0.02 | 0.00 | 0.02 | 0.819 | 0.613 | 118.06 | 11.3 |
| 19.5 | 0.34 | 0.38 | 0.05 | 0.01 | 0.00 | 0.04 | 0.95 | 1.02 | 1.09 | -0.01 | 0.00 | 0.02 | 0.809 | 0.631 | 124.79 | 12.0 |
| 20.0 | 0.22 | 0.30 | 0.17 | -0.01 | 0.00 | -0.01 | 0.93 | 0.91 | 0.74 | 0.00 | -0.01 | 0.00 | 0.749 | 0.575 | 116.62 | 11.8 |
| 20.5 | 0.18 | 0.16 | 0.15 | 0.01 | 0.01 | -0.02 | 0.88 | 0.97 | 1.03 | 0.00 | 0.01 | -0.01 | 0.755 | 0.638 | 132.49 | 13.4 |
| 21.0 | 0.21 | 0.13 | 0.00 | 0.01 | -0.02 | -0.02 | 0.86 | 0.79 | 1.15 | 0.02 | 0.00 | 0.03 | 0.725 | 0.644 | 137.07 | 14.4 |
| 21.5 | 0.14 | 0.12 | -0.12 | 0.01 | 0.01 | 0.01 | 0.67 | 0.62 | 0.58 | -0.01 | 0.00 | 0.02 | 0.579 | 0.539 | 117.39 | 17.3 |
| 22.0 | 0.30 | 0.37 | 0.01 | 0.01 | -0.02 | -0.02 | 0.51 | 0.47 | 0.56 | 0.01 | 0.00 | 0.00 | 0.629 | 0.409 | 91.15 | 11.4 |
| 22.5 | 0.38 | 0.37 | 0.27 | -0.01 | 0.02 | 0.02 | 0.56 | 0.58 | 0.48 | -0.01 | 0.02 | 0.02 | 0.698 | 0.385 | 87.90 | 8.1 |
| 23.0 | 0.34 | 0.36 | 0.22 | -0.02 | 0.01 | 0.00 | 0.70 | 0.64 | 0.54 | 0.01 | 0.00 | -0.02 | 0.708 | 0.442 | 102.98 | 9.2 |
| 23.5 | 0.30 | 0.30 | 0.28 | 0.00 | 0.01 | 0.01 | 0.57 | 0.60 | 0.50 | -0.02 | 0.00 | 0.00 | 0.680 | 0.409 | 97.36 | 9.0 |
| 24.0 | 0.35 | 0.30 | 0.30 | 0.01 | 0.01 | -0.01 | 0.51 | 0.51 | 0.51 | 0.00 | 0.00 | 0.02 | 0.677 | 0.379 | 92.09 | 8.4 |
| 24.5 | 0.27 | 0.25 | 0.28 | -0.01 | 0.00 | 0.01 | 0.44 | 0.44 | 0.43 | 0.00 | 0.00 | 0.00 | 0.624 | 0.349 | 86.60 | 9.5 |
| 25.0 | 0.35 | 0.36 | 0.26 | -0.01 | 0.00 | 0.00 | 0.37 | 0.39 | 0.38 | 0.00 | -0.01 | 0.01 | 0.642 | 0.296 | 74.92 | 7.8 |

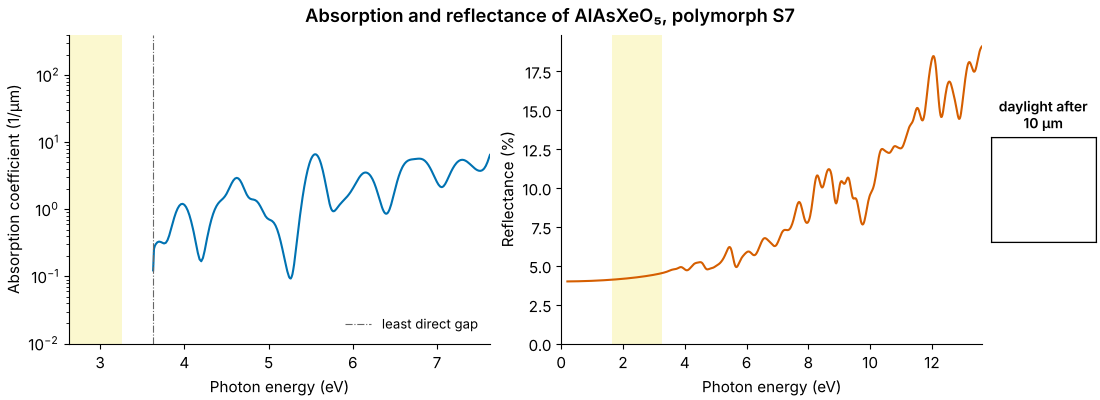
The absorption coefficient of the mean permittivity (left), and the reflectance face on as a mean over polarisations, smoothed by 0.05 eV (middle), moved up by 1.23 eV to HSE06's gap. Yellow marks the visible range. The square is the colour of daylight after 10 µm of the crystal, with no loss to reflection.

Daylight that has passed 10 µm of the crystal has the CIELAB coordinates L* 100, a* 0, b* 0, which is colourless. With no shift it has L* 94, a* -7, b* 114, which is yellow. Daylight and the eye are the CIE's standards, D65 and the observer of 1931. Excitons, which are left out, absorb below the gap, and so could colour it.

These are the most prominent peaks of the mean ε₂ between bands below 14 eV, after smoothing by 0.1 eV. The shares are those of the transitions within 0.25 eV of each, by the shells on which they start and end.

| Energy (eV) | ε₂ | Largest shares |
| --- | --- | --- |
| 4.62 | 0.15 | O p → O p 86% and Xe p → O p 9% |
| 5.56 | 0.25 | O p → O p 87% |
| 6.74 | 0.25 | O p → O p 39%, Xe p → O p 18% and Xe p → As s 15% |
| 7.82 | 0.60 | O p → As s 22%, O p → O s 21% and O p → O p 19% |
| 9.22 | 1.47 | O p → O p 46% and O p → As s 10% |
| 12.02 | 3.39 | Xe p → Xe d 24%, Xe p → O p 12% and O p → O p 11% |

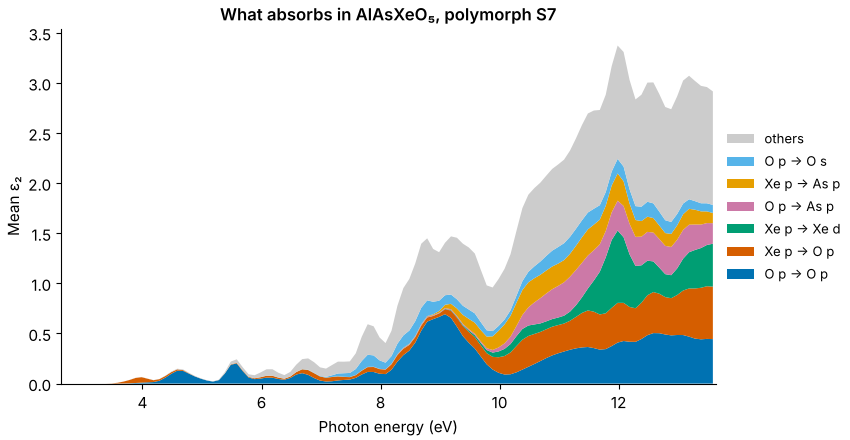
The mean ε₂, moved up by 1.23 eV to HSE06's gap, smoothed by 0.1 eV and split by the shells on which its transitions start and end. The shares are those at the coarser mesh's points, by the states' weights in the atoms' spheres.

#### Energy loss and films

A fast electron loses energy in proportion to −Im(1/ε), which peaks at a plasmon, where ε₁ passes through zero. A peak at which ε₁ stays far from zero comes from transitions between bands, and the main plasmon can lie above the range shown. Local fields, which are left out, move such peaks, and transitions above 30 eV count here only by their static part. The curve is highest near the end of its range, and isn't reliable there, since local fields can damp such a rise strongly and the calculated bands are running out.

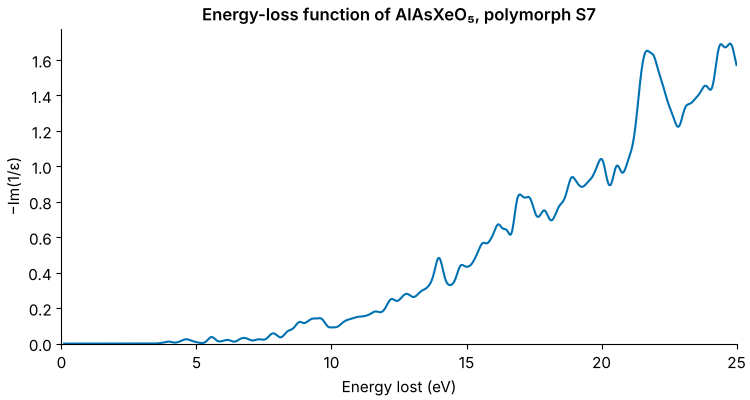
The loss function of the mean permittivity, as fast electrons would see it at small angles, moved up by 1.23 eV to HSE06's gap, smoothed by 0.1 eV.

| Peak (eV) | −Im(1/ε) | ε₁ there | ε₂ there |
| --- | --- | --- | --- |
| 21.70 | 1.65 | 0.14 | 0.56 |

A free-standing film of thickness d passes the share |(1 − r²) e^(iδ) / (1 − r² e^(2iδ))|² of the light, with r = (√ε − 1)/(√ε + 1) and δ = 2π √ε d/λ. The table gives it in %, for the mean permittivity.

| Wavelength (nm) | 50 nm | 200 nm | 1000 nm |
| --- | --- | --- | --- |
| 193 | 91.0 | 66.3 | 34.7 |
| 248 | 82.0 | 72.2 | 43.5 |
| 355 | 83.5 | 90.6 | 90.1 |
| 405 | 85.6 | 83.7 | 84.5 |
| 486 | 88.5 | 91.3 | 90.9 |
| 589 | 91.3 | 99.9 | 96.8 |
| 656 | 92.7 | 98.9 | 86.1 |
| 1064 | 96.9 | 85.6 | 95.5 |
| 1550 | 98.5 | 86.7 | 99.3 |
| 2500 | 99.4 | 92.5 | 94.3 |

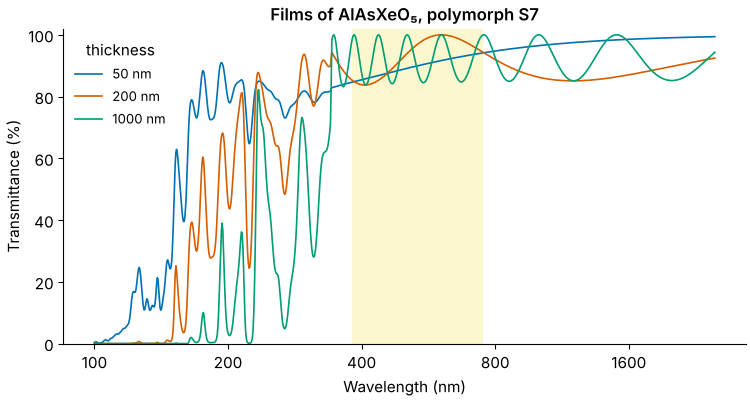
The transmittance of free-standing films of fine grains, with their interference fringes, moved up by 1.23 eV to HSE06's gap. Yellow marks the visible range.

#### Refractive index

Under the gap the principal indices are the roots of the tensor's eigenvalues, and the birefringence is the greatest less the least. The lattice's part, which lowers the index in the infrared, is left out.

| Wavelength (nm) | Least | Middle | Greatest | Mean | Birefringence |
| --- | --- | --- | --- | --- | --- |
| 355 | 1.533 | 1.533 | 1.587 | 1.551 | 0.054 |
| 405 | 1.517 | 1.517 | 1.567 | 1.534 | 0.050 |
| 486 | 1.506 | 1.506 | 1.553 | 1.522 | 0.048 |
| 589 | 1.498 | 1.498 | 1.545 | 1.514 | 0.046 |
| 656 | 1.496 | 1.496 | 1.541 | 1.511 | 0.046 |
| 1064 | 1.489 | 1.489 | 1.533 | 1.503 | 0.044 |
| 1550 | 1.486 | 1.486 | 1.530 | 1.501 | 0.044 |
| 2500 | 1.485 | 1.485 | 1.529 | 1.500 | 0.044 |
| 5000 | 1.485 | 1.485 | 1.528 | 1.499 | 0.044 |

The Abbe number is (n₅₈₉ − 1)/(n₄₈₆ − n₆₅₆) = 0.5138/0.01078 = 48. Infrared phonons and excitons, which are missing, would both lower it.

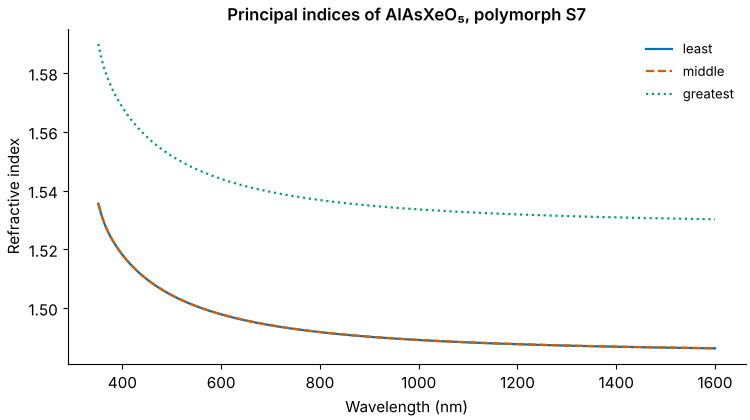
The three principal refractive indices where the crystal doesn't absorb by direct transitions, moved up by 1.23 eV to HSE06's gap. The lattice's part is left out.

Up to 2.72 eV the mean permittivity fits Sellmeier's form n² = 1.7156 + 0.5320 λ²/(λ² − 0.02679), with λ in µm, and misses by 4.3e-05 as a root mean square. From it come the group index, n − λ dn/dλ, and the dispersion of the group velocity, λ³/(2πc²) d²n/dλ². The lattice's part, which turns the dispersion negative in the infrared, is left out.

| Wavelength (nm) | Index | Group index | Dispersion (fs²/mm) |
| --- | --- | --- | --- |
| 486 | 1.522 | 1.572 | 151 |
| 589 | 1.514 | 1.546 | 110 |
| 656 | 1.511 | 1.536 | 94 |
| 1064 | 1.503 | 1.512 | 51 |
| 1550 | 1.501 | 1.505 | 34 |
| 2500 | 1.500 | 1.501 | 20 |

#### As a solar absorber

A film of thickness d with a mirror behind it absorbs the share 1 − exp(−2αd) of each energy in the standard spectrum AM1.5G (ASTM G173, 1000 W/m²), which gives its short-circuit current J. Its dark current is taken as the emission of a perfect absorber with its gap of 3.6254 eV, without spin–orbit coupling, at 300 K: J₀ = 2πq (kT)³ (x² + 2x + 2) exp(−x)/(h³c²) = 6.81e-55 mA/cm², with q the electron's charge and x the gap over kT. So a weak edge lowers the current, and isn't allowed to raise the open-circuit voltage, V = kT ln(J/J₀ + 1)/q. The efficiency is the greatest power on the diode's curve, J × V × the fill factor, over the sunlight's. All the sunlight above the gap would give 0.3 mA/cm² and 0.8%, which is Shockley and Queisser's limit. Defects, reflection and transport are left out.

| Thickness (nm) | J (mA/cm²) | Share of the light above the gap (%) | V (V) | Fill factor | Efficiency (%) |
| --- | --- | --- | --- | --- | --- |
| 50 | 0.01 | 4 | 3.108 | 0.952 | 0.0 |
| 100 | 0.02 | 8 | 3.125 | 0.952 | 0.1 |
| 200 | 0.04 | 15 | 3.142 | 0.953 | 0.1 |
| 500 | 0.09 | 33 | 3.161 | 0.953 | 0.3 |
| 1000 | 0.14 | 53 | 3.174 | 0.953 | 0.4 |
| 2000 | 0.20 | 75 | 3.183 | 0.953 | 0.6 |
| 5000 | 0.25 | 94 | 3.189 | 0.953 | 0.8 |

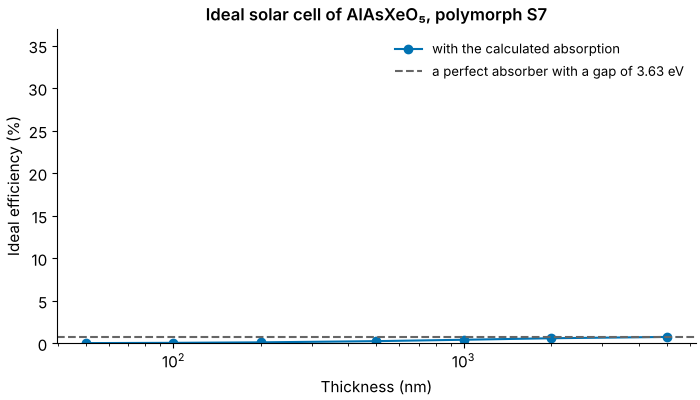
An ideal solar cell's efficiency against the film's thickness, with two passes of the light and a perfect absorber's dark current.

#### Error bars

Each value was found again from the coarser mesh's spectrum, and with the gap raised by its own error bar. Its error bar is the root of the sum of the two changes' squares. That covers the sampling of the Brillouin zone alone, and not along a₃, where both meshes have the same count. The last column has each value with r²SCAN+rVV10's own gap, and so shows how much it hangs on the functional. Neither covers excitons, local fields or the lattice's motion.

|  | Finer mesh | Coarser mesh | Gap raised by its error bar | ± | With no shift |
| --- | --- | --- | --- | --- | --- |
| Mean electronic permittivity after the shift | 2.248 | 2.252 | 2.247 | 0.005 | 2.389 |
| Least principal permittivity | 2.204 | 2.208 | 2.203 | 0.004 | 2.338 |
| Greatest principal permittivity | 2.335 | 2.336 | 2.334 | 0.001 | 2.492 |
| Mean index at 589 nm | 1.5138 | 1.5155 | 1.5135 | 0.0017 | 1.5718 |
| Birefringence at 589 nm without local fields | 0.0462 | 0.0450 | 0.0462 | 0.0012 | 0.0549 |
| Abbe number | 47.7 | 47.7 | 47.8 | 0.1 | – |
| Energy at which absorption first reaches 1 per µm (eV) | 3.916 | 3.917 | 3.922 | 0.007 | 3.214 |
| Absorption 0.5 eV above the least direct gap (1/µm) | 0.35 | 0.35 | 0.35 | 0.01 | 0.24 |
| Absorption 1 eV above the least direct gap (1/µm) | 2.93 | 1.68 | 2.95 | 1.25 | 2.13 |
| Ideal solar efficiency of a 500 nm film (%) | 0.26 | 0.26 | 0.26 | 0.01 | 5.15 |
| Ideal solar efficiency of a 2 µm film (%) | 0.60 | 0.59 | 0.59 | 0.02 | 10.80 |
| Solar limit of a perfect absorber with the same gap (%) | 0.81 | 0.81 | 0.78 | 0.03 | 14.66 |
| Reflectance at 589 nm (%) | 4.18 | 4.20 | 4.18 | 0.02 | 4.95 |

The error bar of HSE06's gaps is the 0.0073 eV between its two meshes, and covers the mesh alone.

#### Limits

The shift rests on HSE06. Another hybrid can give another gap, which the error bars don't cover.

Local fields differ between the axes, so they can change the birefringence by far more than its error bar here. A self-consistent response to a field includes them, and this spectrum doesn't.

Gaussians at a few k-points give the absorption just above the edge as separate bumps, and what they spill under the least direct gap is cut from ε₂ but kept in ε₁. So the onset and any thin film's efficiency are rough.

Transitions within an open shell (d–d or f–f), which are weak but can set a crystal's colour, aren't described by independent electrons. Nor are the multiplets and the pull of a hole left in such a shell, so an edge that starts on one is rough.

HSE06's gap may not have fully settled, since a run with more cycles gives a slightly different one. The error bars don't cover that.



Further known sources of error: the limited number of empty bands; the electrons' incomplete convergence.

## Carrier masses of AlAsXeO5 (S7)

The bands are VASP's, in r²SCAN, with a Hubbard U where the polymorph has one.

The values are those of state S7, which stands for the polymorph.

### The bands

The cell, in Å, is the one relaxed in r²SCAN+rVV10, with 64 atoms. Tensors below are in its Cartesian frame, directions in square brackets are the nearest short multiples of its vectors, within 8°, and k-points are fractions of its reciprocal vectors.

```
    5.5382     0.0001    -0.0004
   -0.0001     9.5917     0.0002
   -2.7706    -1.6129    25.0908
```

The density was found in r²SCAN without spin–orbit coupling, in VASP, with plane waves to 500 eV on a 5×3×2 mesh. rVV10, which serves the forces, is left out. No Hubbard term is added. The moments were started opposed, as in the lowest of the calculated orders, and the cell ended with 0.0 μB. That state is kept at every temperature.

VASP printed these iterations, with the energy, its change and the residuals:

```
       N       E                     dE             d eps       ncg     rms          rms(c)
DAV:   1     0.817804771825E+04    0.81780E+04   -0.15626E+05 32100   0.432E+03
DAV:   2     0.156611076682E+04   -0.66119E+04   -0.61104E+04 22785   0.145E+03
DAV:   3    -0.574274384056E+03   -0.21404E+04   -0.20278E+04 24105   0.360E+02
DAV:   4    -0.858441479712E+03   -0.28417E+03   -0.27868E+03 24315   0.150E+02
DAV:   5    -0.873741353854E+03   -0.15300E+02   -0.15137E+02 26565   0.421E+01
DAV:   6    -0.874284759761E+03   -0.54341E+00   -0.54102E+00 26895   0.760E+00    0.505E+01
DAV:   7    -0.719584219793E+03    0.15470E+03   -0.30456E+01 31200   0.312E+01    0.345E+01
DAV:   8    -0.705209401453E+03    0.14375E+02   -0.13125E+02 31680   0.448E+01    0.172E+01
DAV:   9    -0.705287460073E+03   -0.78059E-01   -0.99562E+00 26205   0.116E+01    0.123E+01
DAV:  10    -0.705429210845E+03   -0.14175E+00   -0.17081E+00 31290   0.665E+00    0.717E+00
DAV:  11    -0.705773985661E+03   -0.34477E+00   -0.93440E-01 26760   0.383E+00    0.139E+00
DAV:  12    -0.705794889664E+03   -0.20904E-01   -0.12583E-01 24660   0.136E+00    0.751E-01
DAV:  13    -0.705798372508E+03   -0.34828E-02   -0.28856E-02 28920   0.580E-01    0.343E-01
DAV:  14    -0.705799818445E+03   -0.14459E-02   -0.66255E-03 28635   0.298E-01    0.206E-01
DAV:  15    -0.705801323830E+03   -0.15054E-02   -0.28800E-03 23715   0.198E-01    0.841E-02
DAV:  16    -0.705801350860E+03   -0.27030E-04   -0.45747E-04 18960   0.108E-01    0.511E-02
DAV:  17    -0.705801320163E+03    0.30697E-04   -0.37117E-04 17055   0.648E-02    0.223E-02
DAV:  18    -0.705801299195E+03    0.20968E-04   -0.12240E-04 15555   0.360E-02    0.193E-02
DAV:  19    -0.705801316859E+03   -0.17664E-04   -0.10803E-04 14010   0.403E-02    0.131E-02
DAV:  20    -0.705801369599E+03   -0.52740E-04   -0.13403E-04 15495   0.426E-02    0.105E-02
DAV:  21    -0.705801389274E+03   -0.19675E-04   -0.86599E-05 13470   0.348E-02    0.918E-03
DAV:  22    -0.705801401209E+03   -0.11934E-04   -0.49540E-05 14130   0.219E-02
   1 F= -.70580140E+03 E0= -.70580140E+03  d E =-.673765E-22  mag=    -0.0000
```

Transport needs the bands' slopes within a few kT of each edge, which a uniform mesh smooths over where a valley is narrow. So the levels were found on an 8×4×2 mesh. No band bends sharply enough near an edge to need a finer spacing there. The mesh has 36 distinct k-points. 88 valence and 8 conduction levels come within 1.2 eV of the edges, and BoltzTraP2 fitted each by a Fourier series that reaches 93 Å in real space. The density, the levels and the fit took 7253 s on 60 CPUs (Intel Xeon).

These are the levels in eV that VASP returned at those k-points, beginning with the nearest to either edge. V1 is the highest valence level and C1 the lowest conduction level.

| k | V3 | V2 | V1 | C1 | C2 | C3 |
| --- | --- | --- | --- | --- | --- | --- |
| (0.5, 0.5, 0) | −1.8952 | −1.8948 | −1.8948 | 0.5021 | 0.5026 | 0.5027 |
| (0.5, 0.5, 0.5) | −1.8952 | −1.8949 | −1.8949 | 0.5021 | 0.5026 | 0.5027 |
| (0.375, 0, 0) | −1.8833 | −1.8824 | −1.8823 | 0.5106 | 0.5112 | 0.5120 |
| (0.375, 0, 0.5) | −1.8833 | −1.8824 | −1.8823 | 0.5106 | 0.5113 | 0.5120 |
| (0.5, 0.25, 0) | −1.8950 | −1.8944 | −1.8943 | 0.5033 | 0.5039 | 0.5039 |
| (0.5, 0.25, 0.5) | −1.8950 | −1.8944 | −1.8943 | 0.5033 | 0.5039 | 0.5039 |
| (0.25, 0, 0) | −1.8865 | −1.8829 | −1.8829 | 0.5266 | 0.5273 | 0.5278 |
| (0.25, 0, 0.5) | −1.8865 | −1.8829 | −1.8829 | 0.5266 | 0.5272 | 0.5277 |
| (0.25, 0.25, 0) | −1.8867 | −1.8832 | −1.8832 | 0.5258 | 0.5264 | 0.5270 |
| (0.25, 0.25, 0.5) | −1.8867 | −1.8832 | −1.8832 | 0.5259 | 0.5265 | 0.5270 |
| (0.125, 0.5, 0) | −1.8852 | −1.8835 | −1.8835 | 0.5236 | 0.5239 | 0.5242 |
| (0.125, 0.5, 0.5) | −1.8852 | −1.8835 | −1.8835 | 0.5236 | 0.5239 | 0.5241 |
| (0.25, −0.25, 0) | −1.8869 | −1.8835 | −1.8835 | 0.5258 | 0.5264 | 0.5269 |
| (0.25, −0.25, 0.5) | −1.8869 | −1.8835 | −1.8835 | 0.5258 | 0.5264 | 0.5270 |
| (0.5, 0, 0) | −1.8843 | −1.8842 | −1.8842 | 0.5045 | 0.5050 | 0.5051 |
| (0.5, 0, 0.5) | −1.8843 | −1.8842 | −1.8842 | 0.5045 | 0.5051 | 0.5051 |
| (0.25, 0.5, 0.5) | −1.8866 | −1.8854 | −1.8854 | 0.5256 | 0.5261 | 0.5261 |
| (0.25, 0.5, 0) | −1.8866 | −1.8855 | −1.8855 | 0.5256 | 0.5261 | 0.5261 |
| (0, 0.5, 0) | −1.8890 | −1.8869 | −1.8869 | 0.5215 | 0.5218 | 0.5220 |
| (0, 0.5, 0.5) | −1.8890 | −1.8869 | −1.8869 | 0.5215 | 0.5219 | 0.5221 |
| (0.375, 0.25, 0) | −1.8937 | −1.8881 | −1.8881 | 0.5098 | 0.5104 | 0.5108 |
| (0.375, 0.25, 0.5) | −1.8937 | −1.8881 | −1.8881 | 0.5098 | 0.5104 | 0.5108 |
| (0.375, 0.5, 0) | −1.9021 | −1.9012 | −1.9011 | 0.5090 | 0.5095 | 0.5096 |
| (0.375, 0.5, 0.5) | −1.9021 | −1.9012 | −1.9011 | 0.5090 | 0.5095 | 0.5095 |
| (0.375, −0.25, 0) | −1.8938 | −1.8887 | −1.8887 | 0.5098 | 0.5104 | 0.5108 |
| (0.375, −0.25, 0.5) | −1.8938 | −1.8887 | −1.8887 | 0.5098 | 0.5104 | 0.5108 |
| (0.125, 0.25, 0) | −1.8948 | −1.8913 | −1.8913 | 0.5235 | 0.5241 | 0.5243 |
| (0.125, 0.25, 0.5) | −1.8948 | −1.8914 | −1.8914 | 0.5234 | 0.5240 | 0.5242 |
| (0.125, −0.25, 0) | −1.8949 | −1.8915 | −1.8915 | 0.5235 | 0.5240 | 0.5243 |
| (0.125, −0.25, 0.5) | −1.8949 | −1.8915 | −1.8915 | 0.5234 | 0.5240 | 0.5242 |
| (0.125, 0, 0) | −1.9076 | −1.8920 | −1.8920 | 0.5234 | 0.5240 | 0.5244 |
| (0.125, 0, 0.5) | −1.9078 | −1.8920 | −1.8920 | 0.5234 | 0.5239 | 0.5245 |
| (0, 0, 0) | −1.9176 | −1.8961 | −1.8961 | 0.5214 | 0.5219 | 0.5225 |
| (0, 0, 0.5) | −1.9175 | −1.8961 | −1.8961 | 0.5212 | 0.5218 | 0.5226 |
| (0, 0.25, 0) | −1.9044 | −1.9010 | −1.9010 | 0.5213 | 0.5219 | 0.5222 |
| (0, 0.25, 0.5) | −1.9045 | −1.9010 | −1.9010 | 0.5213 | 0.5219 | 0.5222 |

BoltzTraP2 returned −1.8813 eV for the valence band's top and 0.5021 eV for the conduction band's bottom. Their difference is a gap of 2.383 eV, against 2.371 eV in the run that relaxed the cell, which had rVV10 and other settings. The gap is left as it is, with no hybrid's correction.

A series can swing between its points, so 40 further k-points beside the edges were calculated and kept out of the fit:

| k | V1 calculated | V1 fitted | C1 calculated | C1 fitted |
| --- | --- | --- | --- | --- |
| (0.134, 0.493, 0.021) | −1.8832 | −1.8831 | 0.5239 | 0.5240 |
| (0.131, −0.461, −0.056) | −1.8835 | −1.8836 | 0.5238 | 0.5239 |
| (0.101, −0.476, 0.141) | −1.8845 | −1.8848 | 0.5229 | 0.5227 |
| (0.081, −0.398, −0.113) | −1.8876 | −1.8886 | 0.5224 | 0.5221 |
| (0.134, 0.493, −0.479) | −1.8832 | −1.8831 | 0.5239 | 0.5240 |
| (0.131, −0.461, 0.444) | −1.8835 | −1.8836 | 0.5238 | 0.5239 |
| (0.101, −0.476, −0.359) | −1.8845 | −1.8848 | 0.5229 | 0.5227 |
| (0.081, −0.398, 0.387) | −1.8875 | −1.8886 | 0.5224 | 0.5221 |
| (0.259, −0.007, 0.021) | −1.8826 | −1.8825 | 0.5254 | 0.5260 |
| (0.256, 0.039, −0.056) | −1.8827 | −1.8825 | 0.5257 | 0.5261 |
| (0.226, 0.024, 0.141) | −1.8841 | −1.8842 | 0.5269 | 0.5274 |
| (0.206, 0.102, −0.113) | −1.8853 | −1.8854 | 0.5262 | 0.5272 |
| (0.384, −0.007, 0.021) | −1.8825 | −1.8825 | 0.5098 | 0.5096 |
| (0.381, 0.039, −0.056) | −1.8826 | −1.8825 | 0.5100 | 0.5098 |
| (0.351, 0.024, 0.141) | −1.8820 | −1.8817 | 0.5131 | 0.5138 |
| (0.331, 0.102, −0.113) | −1.8823 | −1.8817 | 0.5154 | 0.5167 |
| (0.384, −0.007, −0.479) | −1.8825 | −1.8825 | 0.5098 | 0.5096 |
| (0.381, 0.039, 0.444) | −1.8826 | −1.8825 | 0.5100 | 0.5098 |
| (0.351, 0.024, −0.359) | −1.8820 | −1.8817 | 0.5131 | 0.5138 |
| (0.331, 0.102, 0.387) | −1.8823 | −1.8817 | 0.5154 | 0.5167 |
| (−0.491, −0.007, 0.021) | −1.8842 | −1.8842 | 0.5046 | 0.5045 |
| (−0.494, 0.039, −0.056) | −1.8845 | −1.8846 | 0.5045 | 0.5044 |
| (0.476, 0.024, 0.141) | −1.8841 | −1.8843 | 0.5047 | 0.5046 |
| (0.456, 0.102, −0.113) | −1.8855 | −1.8861 | 0.5051 | 0.5047 |
| (−0.491, 0.243, 0.021) | −1.8940 | −1.8940 | 0.5034 | 0.5034 |
| (−0.494, 0.289, −0.056) | −1.8956 | −1.8954 | 0.5031 | 0.5030 |
| (0.476, 0.274, 0.141) | −1.8936 | −1.8947 | 0.5034 | 0.5033 |
| (0.456, 0.352, −0.113) | −1.8943 | −1.8961 | 0.5035 | 0.5032 |
| (−0.491, 0.243, −0.479) | −1.8940 | −1.8940 | 0.5034 | 0.5034 |
| (−0.494, 0.289, 0.444) | −1.8956 | −1.8954 | 0.5031 | 0.5030 |
| (0.476, 0.274, −0.359) | −1.8937 | −1.8947 | 0.5034 | 0.5033 |
| (0.456, 0.352, 0.387) | −1.8943 | −1.8961 | 0.5035 | 0.5032 |
| (−0.491, 0.493, 0.021) | −1.8949 | −1.8949 | 0.5022 | 0.5021 |
| (−0.494, −0.461, −0.056) | −1.8951 | −1.8951 | 0.5022 | 0.5021 |
| (0.476, −0.476, 0.141) | −1.8950 | −1.8957 | 0.5024 | 0.5023 |
| (0.456, −0.398, −0.113) | −1.8948 | −1.8969 | 0.5032 | 0.5030 |
| (−0.491, 0.493, −0.479) | −1.8949 | −1.8950 | 0.5021 | 0.5021 |
| (−0.494, −0.461, 0.444) | −1.8951 | −1.8952 | 0.5021 | 0.5021 |
| (0.476, −0.476, −0.359) | −1.8950 | −1.8957 | 0.5024 | 0.5023 |
| (0.456, −0.398, 0.387) | −1.8948 | −1.8969 | 0.5033 | 0.5030 |

Over all the bands, weighted by how near each level is to its edge, the root mean square miss is 1.6 meV. The series overshoots the calculated edges by 1 meV at most.

### Valleys and band edges

A valley is a minimum of a band's distance from the gap. Minima with a barrier of under 15 meV between them count as one valley, which is placed at a point of symmetry if it holds one, and its depth is that of its lowest point. These lie within 0.3 eV of their edge. Copies are those that symmetry makes, less any that are joined in that way, and more copies or bands hold more carriers at the same energy. Each band here holds one electron to a cell, since the two spins are counted apart.

| Carriers | k | Depth (eV) | Copies | Bands |
| --- | --- | --- | --- | --- |
| holes | (0.5, 0, 0) | 0.000 | 1 | 4 |
| holes | (0.5, 0, 0) | 0.023 | 1 | 4 |
| holes | (0.361, 0, 0.5) | 0.057 | 2 | 2 |
| holes | (0.5, 0.5, 0.5) | 0.088 | 1 | 1 |
| holes | (0.5, 0.5, 0) | 0.088 | 1 | 1 |
| holes | (0.5, 0.5, 0.5) | 0.230 | 1 | 4 |
| holes | (0.5, 0.5, 0) | 0.238 | 1 | 4 |
| holes | (0, 0, 0) | 0.248 | 1 | 2 |
| holes | (0, 0, 0.5) | 0.254 | 1 | 2 |
| holes | (0.264, 0, 0) | 0.298 | 2 | 2 |
| electrons | (0.5, 0.5, 0) | 0.000 | 1 | 1 |
| electrons | (0.5, 0.5, 0.5) | 0.001 | 1 | 3 |
| electrons | (0.5, 0, 0) | 0.025 | 1 | 4 |

The highest valence band is 0.02 eV wide among the calculated points, and the lowest conduction band 0.02 eV.

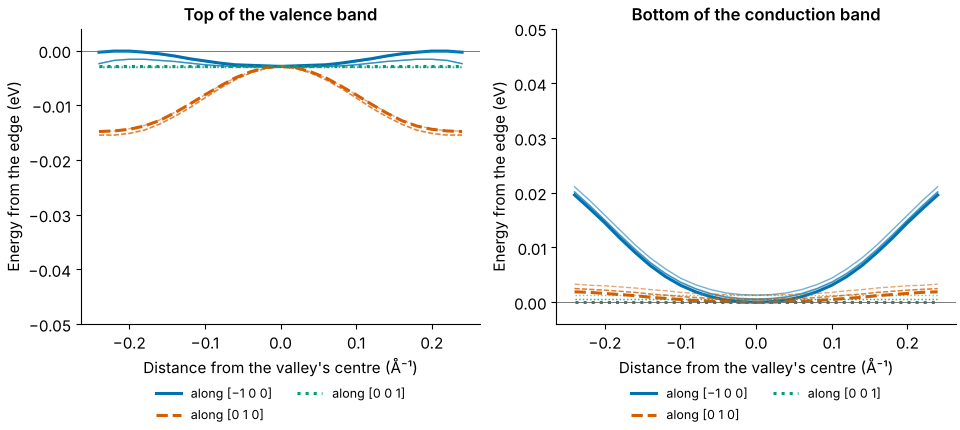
The interpolated bands of AlAsXeO5 (S7) near each edge, in r²SCAN, along the three principal axes of that side's conductivity. Thick lines are the band at the edge, and thin ones any of the next three that come into view. The two panels have their own scales.

The band at the holes' edge, in eV from that edge, through k = (0.5, 0, 0):

| Distance (Å⁻¹) | Along [−1 0 0] | Along [0 1 0] | Along [0 0 1] |
| --- | --- | --- | --- |
| −0.24 | −0.0003 | −0.0148 | −0.0029 |
| −0.22 | −0.0001 | −0.0147 | −0.0029 |
| −0.20 | −0.0001 | −0.0144 | −0.0029 |
| −0.18 | −0.0003 | −0.0138 | −0.0029 |
| −0.16 | −0.0006 | −0.0128 | −0.0029 |
| −0.14 | −0.0010 | −0.0114 | −0.0029 |
| −0.12 | −0.0015 | −0.0098 | −0.0029 |
| −0.10 | −0.0019 | −0.0081 | −0.0029 |
| −0.08 | −0.0023 | −0.0065 | −0.0029 |
| −0.06 | −0.0026 | −0.0050 | −0.0029 |
| −0.04 | −0.0027 | −0.0039 | −0.0029 |
| −0.02 | −0.0028 | −0.0031 | −0.0029 |
| 0.00 | −0.0029 | −0.0029 | −0.0029 |
| 0.02 | −0.0028 | −0.0031 | −0.0029 |
| 0.04 | −0.0027 | −0.0039 | −0.0029 |
| 0.06 | −0.0026 | −0.0050 | −0.0029 |
| 0.08 | −0.0023 | −0.0065 | −0.0029 |
| 0.10 | −0.0019 | −0.0081 | −0.0029 |
| 0.12 | −0.0015 | −0.0098 | −0.0029 |
| 0.14 | −0.0010 | −0.0114 | −0.0029 |
| 0.16 | −0.0006 | −0.0128 | −0.0029 |
| 0.18 | −0.0003 | −0.0138 | −0.0029 |
| 0.20 | −0.0001 | −0.0144 | −0.0029 |
| 0.22 | −0.0001 | −0.0147 | −0.0029 |
| 0.24 | −0.0003 | −0.0148 | −0.0029 |

Its rise is its mean move away from the gap at ±0.04 Å⁻¹, and a parabola has m/mₑ = 3.81 eV Å² × k² over that rise. These masses are the fitted series' at this one point, and the next section's average over all the warm carriers. A rise that is smaller than the fit's miss of 1.6 meV gives only a rough one.

| Along | Rise (meV) | Mass (mₑ) |
| --- | --- | --- |
| [−1 0 0] | −0.20 | flat |
| [0 1 0] | 1.00 | 6.1 |
| [0 0 1] | 0.00 | flat |

The band at the electrons' edge, in eV from that edge, through k = (0.5, 0.5, 0):

| Distance (Å⁻¹) | Along [−1 0 0] | Along [0 1 0] | Along [0 0 1] |
| --- | --- | --- | --- |
| −0.24 | 0.0196 | 0.0019 | 0.0000 |
| −0.22 | 0.0171 | 0.0018 | 0.0000 |
| −0.20 | 0.0145 | 0.0016 | 0.0000 |
| −0.18 | 0.0117 | 0.0014 | 0.0000 |
| −0.16 | 0.0091 | 0.0012 | 0.0000 |
| −0.14 | 0.0067 | 0.0009 | 0.0000 |
| −0.12 | 0.0047 | 0.0007 | 0.0000 |
| −0.10 | 0.0031 | 0.0005 | 0.0000 |
| −0.08 | 0.0019 | 0.0003 | 0.0000 |
| −0.06 | 0.0010 | 0.0002 | 0.0000 |
| −0.04 | 0.0004 | 0.0001 | 0.0000 |
| −0.02 | 0.0001 | 0.0000 | 0.0000 |
| 0.00 | 0.0000 | 0.0000 | 0.0000 |
| 0.02 | 0.0001 | 0.0000 | 0.0000 |
| 0.04 | 0.0004 | 0.0001 | 0.0000 |
| 0.06 | 0.0010 | 0.0002 | 0.0000 |
| 0.08 | 0.0019 | 0.0003 | 0.0000 |
| 0.10 | 0.0031 | 0.0005 | 0.0000 |
| 0.12 | 0.0047 | 0.0007 | 0.0000 |
| 0.14 | 0.0067 | 0.0009 | 0.0000 |
| 0.16 | 0.0091 | 0.0012 | 0.0000 |
| 0.18 | 0.0117 | 0.0014 | 0.0000 |
| 0.20 | 0.0145 | 0.0016 | 0.0000 |
| 0.22 | 0.0171 | 0.0018 | 0.0000 |
| 0.24 | 0.0196 | 0.0019 | 0.0000 |

Its rises and masses are found in the same way. A rise that is smaller than the fit's miss gives only a rough mass.

| Along | Rise (meV) | Mass (mₑ) |
| --- | --- | --- |
| [−1 0 0] | 0.40 | 15 |
| [0 1 0] | 0.10 | flat |
| [0 0 1] | 0.00 | flat |

### Effective masses

The mass that counts for conduction averages over every valley and band that the carriers occupy. With one time τ between collisions, σ = ne²τ/m, so the calculated σ/τ and n give the tensor 1/m without any knowledge of τ.

For holes at 300 K, BoltzTraP2 returned these densities and conductivities, with σ/τ in 10¹⁶ S/(m s):

| Fermi level into the band (eV) | Holes per cm³ | xx | xy | xz | yy | yz | zz |
| --- | --- | --- | --- | --- | --- | --- | --- |
| −0.320 | 1.17×10¹⁶ | 0.0009 | 0.0000 | 0.0000 | 0.0008 | 0.0000 | 0.0000 |
| −0.300 | 2.53×10¹⁶ | 0.0019 | 0.0000 | 0.0000 | 0.0016 | 0.0000 | 0.0000 |
| −0.280 | 5.49×10¹⁶ | 0.0042 | 0.0000 | 0.0000 | 0.0035 | 0.0000 | 0.0000 |
| −0.260 | 1.19×10¹⁷ | 0.0091 | 0.0001 | 0.0000 | 0.0077 | 0.0000 | 0.0000 |
| −0.240 | 2.58×10¹⁷ | 0.0197 | 0.0002 | 0.0000 | 0.0166 | 0.0000 | 0.0000 |
| −0.220 | 5.59×10¹⁷ | 0.0428 | 0.0003 | 0.0000 | 0.0361 | 0.0000 | 0.0000 |
| −0.200 | 1.21×10¹⁸ | 0.0927 | 0.0007 | 0.0000 | 0.0781 | 0.0000 | 0.0000 |
| −0.180 | 2.63×10¹⁸ | 0.2009 | 0.0016 | 0.0000 | 0.1693 | 0.0000 | 0.0000 |
| −0.160 | 5.69×10¹⁸ | 0.4351 | 0.0035 | 0.0000 | 0.3667 | 0.0000 | 0.0001 |
| −0.140 | 1.23×10¹⁹ | 0.9414 | 0.0075 | −0.0001 | 0.7935 | 0.0000 | 0.0001 |
| −0.120 | 2.66×10¹⁹ | 2.0321 | 0.0162 | −0.0001 | 1.7130 | 0.0000 | 0.0003 |
| −0.100 | 5.72×10¹⁹ | 4.3654 | 0.0346 | −0.0003 | 3.6813 | 0.0001 | 0.0006 |

Between those rows, the 1.0×10¹⁷ holes per cm³ of a net doping of 10¹⁷ have this σ/τ, in the same unit:

```
    0.007655     0.000061    -0.000001
    0.000061     0.006452     0.000000
   -0.000001     0.000000     0.000001
```

Dividing by ne²/mₑ = 0.2818, also in that unit, gives 1/m in 1/mₑ:

```
    0.02717     0.00022     0.00000
    0.00022     0.02289     0.00000
    0.00000     0.00000     0.00000
```

Its principal masses are over 30 along [1 0 0], over 30 along [0 1 0] and over 30 along [0 0 1]. The conductivity mass of grains side by side is their harmonic mean, 59.9 mₑ, which says only that the band is flat and its carriers are localised. The Fermi level lies 0.264 eV from the edge, inside the gap, where one parabolic band of free electrons would hold 9.04×10¹⁴ per cm³. The density-of-states mass is therefore (1.00×10¹⁷/9.04×10¹⁴)^(2/3) = 23.0 mₑ.

With four different tenths of the k-points left out of the fit, though never the two at the edges, the conductivity mass is 62.54, 60.49, 59.86 and 60.84. Its largest change, 2.6 mₑ, is taken as the error from the sampling.

For electrons at 300 K, BoltzTraP2 returned these densities and conductivities, with σ/τ in 10¹⁶ S/(m s):

| Fermi level into the band (eV) | Electrons per cm³ | xx | xy | xz | yy | yz | zz |
| --- | --- | --- | --- | --- | --- | --- | --- |
| −0.313 | 1.35×10¹⁶ | 0.0009 | 0.0000 | 0.0000 | 0.0000 | 0.0000 | 0.0000 |
| −0.293 | 2.93×10¹⁶ | 0.0019 | 0.0000 | 0.0000 | 0.0000 | 0.0000 | 0.0000 |
| −0.273 | 6.35×10¹⁶ | 0.0041 | 0.0000 | 0.0000 | 0.0000 | 0.0000 | 0.0000 |
| −0.253 | 1.38×10¹⁷ | 0.0088 | 0.0000 | 0.0000 | 0.0000 | 0.0000 | 0.0000 |
| −0.233 | 2.99×10¹⁷ | 0.0190 | 0.0000 | 0.0000 | 0.0001 | 0.0000 | 0.0000 |
| −0.213 | 6.47×10¹⁷ | 0.0413 | 0.0000 | 0.0000 | 0.0002 | 0.0000 | 0.0000 |
| −0.193 | 1.40×10¹⁸ | 0.0894 | 0.0000 | 0.0000 | 0.0005 | 0.0000 | 0.0000 |
| −0.173 | 3.04×10¹⁸ | 0.1937 | 0.0000 | 0.0000 | 0.0011 | 0.0000 | 0.0000 |
| −0.153 | 6.58×10¹⁸ | 0.4193 | 0.0000 | 0.0000 | 0.0023 | 0.0000 | 0.0000 |
| −0.133 | 1.42×10¹⁹ | 0.9060 | 0.0001 | −0.0001 | 0.0050 | 0.0000 | 0.0000 |
| −0.113 | 3.08×10¹⁹ | 1.9505 | 0.0002 | −0.0001 | 0.0107 | 0.0000 | 0.0001 |
| −0.093 | 6.62×10¹⁹ | 4.1662 | 0.0004 | −0.0003 | 0.0227 | 0.0000 | 0.0002 |

Between those rows, the 1.0×10¹⁷ electrons per cm³ of a net doping of 10¹⁷ have this σ/τ, in the same unit:

```
    0.006378     0.000001     0.000000
    0.000001     0.000035     0.000000
    0.000000     0.000000     0.000000
```

Dividing by ne²/mₑ = 0.2818, also in that unit, gives 1/m in 1/mₑ:

```
    0.02263     0.00000     0.00000
    0.00000     0.00012     0.00000
    0.00000     0.00000     0.00000
```

Its principal masses are over 30 along [1 0 0], over 30 along [0 1 0] and over 30 along [0 0 1]. The conductivity mass of grains side by side is their harmonic mean, 132 mₑ, which says only that the band is flat and its carriers are localised. The Fermi level lies 0.262 eV from the edge, inside the gap, where one parabolic band of free electrons would hold 1.01×10¹⁵ per cm³. The density-of-states mass is therefore (1.00×10¹⁷/1.01×10¹⁵)^(2/3) = 21.4 mₑ.

With four different tenths of the k-points left out of the fit, though never the two at the edges, the conductivity mass is 132.1, 133.1, 131.4 and 131.0. Its largest change, 1.3 mₑ, is taken as the error from the sampling. BoltzTraP2's four fits and sums, for both carriers, took 13 s on 4 CPUs (AMD EPYC).

Hotter carriers reach further from the edge, where a band is no longer a parabola and other valleys begin:

| Carriers | T (K) | Lightest | Middle | Heaviest | Conductivity mass | Density-of-states mass |
| --- | --- | --- | --- | --- | --- | --- |
| holes | 300 | over 30 | over 30 | over 30 | over 30 | 23.0 |
| holes | 600 | over 30 | over 30 | over 30 | over 30 | 15.2 |
| holes | 900 | over 30 | over 30 | over 30 | over 30 | 12.0 |
| electrons | 300 | over 30 | over 30 | over 30 | over 30 | 21.4 |
| electrons | 600 | over 30 | over 30 | over 30 | over 30 | 14.1 |
| electrons | 900 | over 30 | over 30 | over 30 | over 30 | 10.4 |

### The undoped crystal

A band holds carriers as N = 2(m kT/2πħ²)^(3/2) levels at its edge would, with m the density-of-states mass above. Heat then excites nᵢ = √(N_c N_v) exp(−E_g/2kT) of each kind. The gap is 2.383 eV, as these bands have it, with no hybrid's correction, which may make nᵢ too high, and is kept at its value for atoms at rest.

| T (K) | N_c (per cm³) | N_v (per cm³) | E_g/2kT | nᵢ (per cm³) | Fermi level above the valence top (eV) |
| --- | --- | --- | --- | --- | --- |
| 300 | 2.49×10²¹ | 2.77×10²¹ | 46.10 | 25.1 | 1.193 |
| 600 | 3.76×10²¹ | 4.19×10²¹ | 23.05 | 3.88×10¹¹ | 1.195 |
| 900 | 4.37×10²¹ | 5.39×10²¹ | 15.37 | 1.03×10¹⁵ | 1.200 |

### Limits

A mass's error bar is its largest change when a tenth of the k-points is left out of the fit. That covers the sampling alone, and not the functional or the model. Spin–orbit coupling is left out of S7, though heavy elements make up much of a band edge in the run that relaxed the cell, so that side's mass is uncertain. Any open shell's filling is the one in which the run settled, and wasn't compared with others. No Boltzmann mobility is given. Moments that heat has disordered would scatter the carriers and change their bands, which this calculation leaves out. Whether the crystal can be doped is a question for its defects.

## Thermoelectric transport in AlAsXeO5 (S7)

The bands are VASP's, in r²SCAN, with a Hubbard U where the polymorph has one.

The values are those of state S7, which stands for the polymorph. The bands, and any rates of scattering, are those of the calculation of the carriers.

### From the bands alone

The Seebeck coefficient S is the mean entropy that a carrier takes with it, over its charge. It depends on how the time between collisions changes with energy, and not on its size, so with few carriers, all of one kind, the bands nearly settle it. Rigid bands are filled to each doping. Two simple models show how much it hangs on the scattering: one time for all carriers, and a rate in proportion to the density of states, as sound waves give. σ/τ is the conductivity for each second of that one time. A mean S is tr(σS)/tr σ, in which each direction counts by its conductivity, so off-diagonal terms can put it outside the three entries shown. The second model's rate can turn the sign of S, which is that model's doing and no prediction. Where heat excites about as many carriers as the doping gives, electrons and holes cancel in S, which then hangs on the gap and on the ratio of their times.

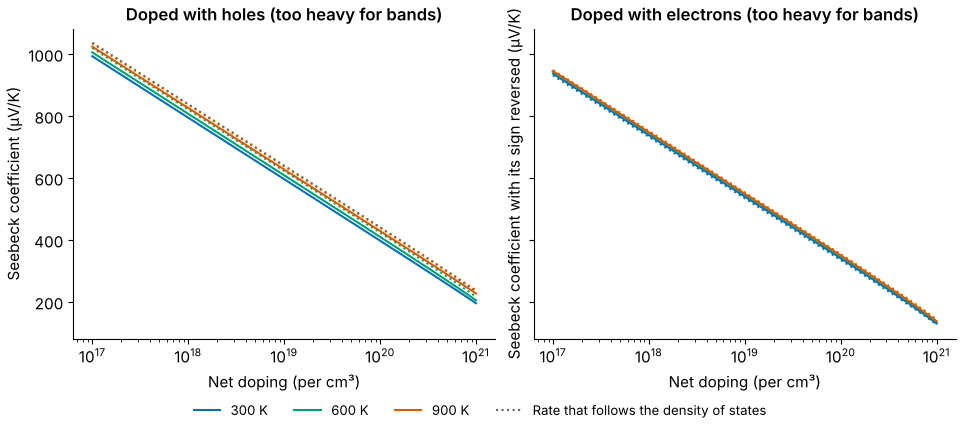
The Seebeck coefficient of AlAsXeO5 (S7) from its bands alone, for grains side by side. Solid lines give every carrier the same time between collisions, and dotted ones a rate of scattering in proportion to the density of states. Where the carriers are too heavy for bands, the values are only formal.

With holes, which are too heavy for band transport, so that these are formal values, BoltzTraP2's sums give the following, with S in μV/K:

| T (K) | Net doping per cm³ | Fermi level into the band (eV) | S xx | S yy | S zz | Mean S | Mean S in the second model | σ/τ (S/(m s)) |
| --- | --- | --- | --- | --- | --- | --- | --- | --- |
| 300 | 10¹⁷ | −0.264 | +993 | +994 | +1004 | +993 | +1037 | 4.70×10¹³ |
| 300 | 3×10¹⁷ | −0.236 | +898 | +899 | +910 | +899 | +942 | 1.41×10¹⁴ |
| 300 | 10¹⁸ | −0.205 | +794 | +796 | +806 | +795 | +839 | 4.70×10¹⁴ |
| 300 | 3×10¹⁸ | −0.177 | +700 | +701 | +711 | +700 | +744 | 1.41×10¹⁵ |
| 300 | 10¹⁹ | −0.145 | +596 | +597 | +607 | +596 | +640 | 4.70×10¹⁵ |
| 300 | 3×10¹⁹ | −0.117 | +501 | +502 | +513 | +502 | +545 | 1.41×10¹⁶ |
| 300 | 10²⁰ | −0.085 | +397 | +398 | +408 | +398 | +441 | 4.67×10¹⁶ |
| 300 | 3×10²⁰ | −0.056 | +302 | +303 | +312 | +302 | +344 | 1.39×10¹⁷ |
| 300 | 10²¹ | −0.020 | +196 | +195 | +204 | +196 | +234 | 4.44×10¹⁷ |
| 600 | 10¹⁷ | −0.550 | +1007 | +1004 | +1089 | +1006 | +1020 | 3.50×10¹³ |
| 600 | 3×10¹⁷ | −0.494 | +913 | +909 | +995 | +911 | +925 | 1.05×10¹⁴ |
| 600 | 10¹⁸ | −0.431 | +809 | +805 | +891 | +807 | +822 | 3.50×10¹⁴ |
| 600 | 3×10¹⁸ | −0.374 | +714 | +711 | +796 | +713 | +727 | 1.05×10¹⁵ |
| 600 | 10¹⁹ | −0.312 | +611 | +607 | +692 | +609 | +623 | 3.50×10¹⁵ |
| 600 | 3×10¹⁹ | −0.255 | +516 | +512 | +598 | +514 | +528 | 1.05×10¹⁶ |
| 600 | 10²⁰ | −0.192 | +412 | +408 | +494 | +410 | +424 | 3.48×10¹⁶ |
| 600 | 3×10²⁰ | −0.134 | +316 | +312 | +401 | +314 | +327 | 1.03×10¹⁷ |
| 600 | 10²¹ | −0.065 | +207 | +203 | +302 | +205 | +216 | 3.30×10¹⁷ |
| 900 | 10¹⁷ | −0.845 | +1025 | +1023 | +1183 | +1024 | +1035 | 2.71×10¹³ |
| 900 | 3×10¹⁷ | −0.760 | +931 | +929 | +1089 | +930 | +941 | 8.12×10¹³ |
| 900 | 10¹⁸ | −0.666 | +827 | +825 | +985 | +826 | +837 | 2.71×10¹⁴ |
| 900 | 3×10¹⁸ | −0.581 | +732 | +730 | +890 | +731 | +742 | 8.12×10¹⁴ |
| 900 | 10¹⁹ | −0.488 | +628 | +627 | +787 | +628 | +639 | 2.71×10¹⁵ |
| 900 | 3×10¹⁹ | −0.402 | +534 | +532 | +692 | +533 | +544 | 8.11×10¹⁵ |
| 900 | 10²⁰ | −0.308 | +430 | +428 | +589 | +429 | +440 | 2.69×10¹⁶ |
| 900 | 3×10²⁰ | −0.221 | +334 | +332 | +495 | +333 | +344 | 7.97×10¹⁶ |
| 900 | 10²¹ | −0.121 | +228 | +226 | +394 | +227 | +237 | 2.54×10¹⁷ |

With four different tenths of the k-points left out of the fit, the mean S at 300 K and 10¹⁹ holes per cm³ is +596.4, +596.3, +596.3 and +596.7.

With electrons, which are too heavy for band transport, so that these are formal values, BoltzTraP2's sums give the following, with S in μV/K:

| T (K) | Net doping per cm³ | Fermi level into the band (eV) | S xx | S yy | S zz | Mean S | Mean S in the second model | σ/τ (S/(m s)) |
| --- | --- | --- | --- | --- | --- | --- | --- | --- |
| 300 | 10¹⁷ | −0.262 | −937 | −904 | −942 | −937 | −931 | 2.14×10¹³ |
| 300 | 3×10¹⁷ | −0.233 | −843 | −809 | −848 | −842 | −837 | 6.41×10¹³ |
| 300 | 10¹⁸ | −0.202 | −739 | −706 | −744 | −739 | −733 | 2.14×10¹⁴ |
| 300 | 3×10¹⁸ | −0.174 | −644 | −611 | −649 | −644 | −638 | 6.41×10¹⁴ |
| 300 | 10¹⁹ | −0.143 | −540 | −507 | −545 | −540 | −534 | 2.13×10¹⁵ |
| 300 | 3×10¹⁹ | −0.114 | −445 | −412 | −450 | −445 | −440 | 6.37×10¹⁵ |
| 300 | 10²⁰ | −0.083 | −341 | −308 | −346 | −341 | −335 | 2.09×10¹⁶ |
| 300 | 3×10²⁰ | −0.053 | −244 | −210 | −249 | −243 | −238 | 6.02×10¹⁶ |
| 300 | 10²¹ | −0.018 | −130 | −97 | −135 | −130 | −127 | 1.71×10¹⁷ |
| 600 | 10¹⁷ | −0.545 | −945 | −927 | −947 | −945 | −946 | 1.06×10¹³ |
| 600 | 3×10¹⁷ | −0.488 | −850 | −833 | −852 | −850 | −851 | 3.17×10¹³ |
| 600 | 10¹⁸ | −0.426 | −746 | −729 | −748 | −746 | −748 | 1.06×10¹⁴ |
| 600 | 3×10¹⁸ | −0.369 | −652 | −634 | −654 | −652 | −653 | 3.17×10¹⁴ |
| 600 | 10¹⁹ | −0.307 | −548 | −530 | −550 | −548 | −549 | 1.05×10¹⁵ |
| 600 | 3×10¹⁹ | −0.250 | −453 | −436 | −455 | −453 | −454 | 3.15×10¹⁵ |
| 600 | 10²⁰ | −0.187 | −348 | −331 | −350 | −348 | −350 | 1.04×10¹⁶ |
| 600 | 3×10²⁰ | −0.128 | −251 | −233 | −252 | −250 | −252 | 3.00×10¹⁶ |
| 600 | 10²¹ | −0.059 | −136 | −119 | −138 | −136 | −139 | 8.69×10¹⁶ |
| 900 | 10¹⁷ | −0.829 | −946 | −819 | −943 | −945 | −948 | 7.02×10¹² |
| 900 | 3×10¹⁷ | −0.743 | −852 | −827 | −852 | −852 | −856 | 2.10×10¹³ |
| 900 | 10¹⁸ | −0.650 | −748 | −735 | −749 | −748 | −752 | 7.01×10¹³ |
| 900 | 3×10¹⁸ | −0.565 | −653 | −642 | −654 | −653 | −657 | 2.10×10¹⁴ |
| 900 | 10¹⁹ | −0.471 | −549 | −538 | −551 | −549 | −554 | 7.00×10¹⁴ |
| 900 | 3×10¹⁹ | −0.386 | −454 | −443 | −456 | −454 | −459 | 2.09×10¹⁵ |
| 900 | 10²⁰ | −0.292 | −350 | −338 | −351 | −350 | −354 | 6.89×10¹⁵ |
| 900 | 3×10²⁰ | −0.204 | −252 | −241 | −253 | −252 | −257 | 1.99×10¹⁶ |
| 900 | 10²¹ | −0.100 | −137 | −126 | −138 | −137 | −143 | 5.81×10¹⁶ |

With four different tenths of the k-points left out of the fit, the mean S at 300 K and 10¹⁹ electrons per cm³ is −540.2, −540.0, −539.4 and −540.0.

### Limits

The error bar on a Seebeck coefficient from the bands alone is its largest change when a tenth of the k-points is left out of the fit. That covers the sampling alone, and not the functional or the model. Spin–orbit coupling is left out of S7, though heavy elements make up much of a band edge in the run that relaxed the cell, so that side's mass is uncertain. No Hubbard term is added. The moments were started opposed, as in the lowest of the calculated orders, and the cell ended with 0.0 μB. That state is kept at every temperature. Any open shell's filling is the one in which the run settled, and wasn't compared with others. No power factor is given. Moments that heat has disordered would scatter the carriers and change their bands, which this calculation leaves out. The holes are so heavy that they may hop, and the Seebeck coefficient of a band then doesn't apply. The electrons are so heavy that they may hop, and the Seebeck coefficient of a band then doesn't apply. The bands are taken as rigid, and as they are at 0 K. Whether the crystal can be doped so far, or survives these temperatures, isn't decided here.
